# Simulated properties of SmMgScInF11, polymorph F1 (part 2 of 2)

The nominal charges in SmMgScInF11 are Sm +3, Mg +2, Sc +3, In +3 and F -1. A structure search gave the polymorphs and their orderings their names. “The learned potential” is the interatomic potential of that search. PET-MAD and PET-OMat are open learned potentials, and are named wherever they're used. These logs supplement a report on the compound, whose other calculations supply the inputs that aren't derived here.

F1-1, one ordering of polymorph F1, as relaxed in r²SCAN+rVV10 with no U, in fractional coordinates:
C2/c; a 26.459, b 6.689, c 8.979, α 90.0, β 103.4, γ 90.0
Sm 8f 0.392 0.740 0.916
Mg 4d 0.250 0.750 0.000
Mg 4e 0.000 0.218 0.750
Sc 8f 0.055 0.271 0.168
In 8f 0.309 0.805 0.445
F 8f 0.152 0.702 0.329
F 8f 0.028 0.270 0.382
F 8f 0.311 0.866 0.939
F 8f 0.114 0.416 0.083
F 8f 0.223 0.701 0.783
F 8f 0.238 0.936 0.491
F 8f 0.383 0.733 0.162
F 8f 0.043 0.575 0.184
F 8f 0.051 0.963 0.188
F 8f 0.352 0.450 0.907
F 8f 0.458 0.691 0.548
Sm has 8 F at 2.20–2.47 Å; Mg has 6 F at 1.90–2.13 Å; Sc has 7 F at 1.97–2.21 Å; In has 7 F at 2.03–2.23 Å.
By those neighbours, no two Sm share an anion; no two Mg share an anion; the Sc polyhedra share edges with one another and form isolated groups; the In polyhedra share edges with one another and form isolated groups. All the bonds between cations and anions together form a three-dimensional network.

A calculation below may use another cell or other axes, or relax the structure again.

## Surface energies, cleavage and equilibrium shape of SmMgScInF₁₁, polymorph F1

### Set-up

The slabs are cut from polymorph F1, in its state F1-1, as DFT relaxed it. Miller indices refer to the conventional C2/c cell with a = 26.459, b = 6.689 and c = 8.979 Å, α = 90.0°, β = 103.4° and γ = 90.0°.

A face's energy γ is what it costs to make a unit of its area, found from a slab with two faces: γ = (E_slab − N e_crystal)/2A, where the slab has N atoms and A is the area of one side. It sets which faces a crystal shows, where it cleaves, and how much small particles or thin films pay for their surface.

The many faces and cuts are ranked first in PET-OMat, an open machine-learned potential trained on PBE and PBE+U, with the D3 dispersion correction added. The faces tried are the lattice's densest planes and those whose planes of atoms lie furthest apart. Each is cut between every two planes of atoms, through a plane whose atoms can be shared between the two sides, and along the path that breaks the weakest bonds, which needn't be flat. Every slab has the crystal's own composition. The lowest cuts are relaxed with their middle held, first in their own symmetry and then after a random shake of 0.1 Å.

### The ranking in PET-OMat

| Face | Spacing of lattice planes (Å) | Widest empty space between planes of atoms (Å) | Faces of its kind, with their opposites |
| --- | --- | --- | --- |
| (100) | 12.87 | 1.36 | 2 |
| (001) | 8.73 | 0.38 | 2 |
| (2 0 −1) | 8.16 | 0.38 | 2 |
| (201) | 6.56 | 0.37 | 2 |
| (110) | 6.47 | 0.41 | 4 |
| (4 0 −1) | 5.87 | 0.33 | 2 |
| (1 1 −1) | 5.35 | 0.26 | 4 |
| (310) | 5.28 | 0.27 | 4 |
| (111) | 5.06 | 0.28 | 4 |
| (3 1 −1) | 4.83 | 0.26 | 4 |
| (101) | 3.87 | 0.79 | 2 |
| (010) | 3.34 | 0.50 | 2 |
| (11 3 3) | 1.32 | 0.43 | 4 |
| (1 0 −1) | 4.46 | 0.43 | 2 |

(11 3 3) gave no usable slab, being too large or rejected as below.

For the cuts that were relaxed the program returned the following, with energies in J/m². Each relaxation has at most 90 steps, and a shake is kept only if it gains over 0.02 J/m² and 4%. A result is rejected if an atom moves over 3 Å, atoms come too close, the slab swells by 2.4 Å or its surface energy falls below −0.03 J/m², which may also drop a real reconstruction. Broken bonds are counted for one surface cell, whose area is given. A bond's cutoff is put in the widest gap among that pair's distances in the crystal, between 1.15 and 1.4 times the shortest, which gives 2.43 Å for Mg–F, 2.51 Å for Sc–F, 2.58 Å for In–F and 2.81 Å for Sm–F.

| Face | Atoms | Area (Å²) | Like sides | Broken bonds | Largest move (Å) | As cut | Relaxed | Shaken |
| --- | --- | --- | --- | --- | --- | --- | --- | --- |
| (010) | 180 | 231.1 | yes | 8 Sm–F, 4 Mg–F, 8 Sc–F, 4 In–F | 0.71 | 0.960 | 0.677 | 0.677 |
| (010) | 180 | 231.1 | no | 9 Sm–F, 7 Sc–F, 5 Mg–F, 4 In–F | 1.42 | 1.084 | 0.737 | 0.736 |
| (100) | 60 | 60.1 | no | 4 In–F, 4 Mg–F | 1.69 | 1.174 | 0.739 | 0.739 |
| (100) | 120 | 120.1 | yes | 12 Mg–F, 8 In–F | 1.75 | 1.707 | 0.767 | 0.767 |
| (100) | 60 | 60.1 | no | 4 In–F, 4 Sm–F | 1.02 | 1.131 | 0.817 | 0.795 |
| (310) | 120 | 146.5 | no | 5 In–F, 5 Sm–F, 5 Sc–F, 6 Mg–F | 1.63 | 1.493 | 0.852 | 0.852 |
| (4 0 −1) | 120 | 131.7 | no | 6 In–F, 6 Sm–F, 2 Mg–F, 4 Sc–F | 2.46 | 1.385 | 0.862 | 0.861 |
| (1 1 −1) | 120 | 144.4 | no | 6 Mg–F, 8 Sm–F, 2 In–F, 8 Sc–F | 2.17 | 1.637 | 0.867 | 0.867 |
| (110) | 120 | 119.4 | no | 4 Sm–F, 2 In–F, 4 Sc–F, 3 Mg–F | 1.49 | 1.368 | 0.879 | 0.879 |
| (110) | 120 | 119.4 | no | 7 In–F, 4 Sc–F, 2 Mg–F | 2.48 | 1.421 | 0.881 | 0.879 |
| (310) | 120 | 146.5 | no | 3 Mg–F, 7 Sm–F, 8 In–F, 4 Sc–F | 1.99 | 1.368 | 0.891 (cut to 15 steps, as more were rejected) | rejected |
| (201) | 120 | 117.9 | no | 4 In–F, 4 Mg–F, 2 Sc–F, 4 Sm–F | 2.19 | 1.903 | 0.895 | 0.895 |
| (101) | 180 | 199.6 | yes | 4 Mg–F, 8 In–F, 8 Sm–F | 2.37 | 1.510 | 0.896 | 0.896 |
| (110) | 120 | 119.4 | no | 5 Sm–F, 4 Sc–F, 2 Mg–F, 3 In–F | 1.40 | 1.437 | 0.908 | 0.908 |
| (3 1 −1) | 120 | 160.0 | no | 5 Sc–F, 7 Mg–F, 5 In–F, 4 Sm–F | 2.07 | 1.368 | 0.930 | 0.930 |
| (2 0 −1) | 120 | 94.8 | no | 2 Mg–F, 2 In–F, 6 Sm–F, 4 Sc–F | 1.52 | 1.610 | 0.952 | 0.952 |
| (1 1 −1) | 120 | 144.4 | no | 5 Mg–F, 8 Sm–F, 1 In–F, 9 Sc–F | 1.99 | 1.624 | 0.955 (cut to 15 steps, as more were rejected) | rejected |
| (1 0 −1) | 180 | 173.2 | yes | 8 In–F, 8 Sm–F, 4 Sc–F, 4 Mg–F | 2.02 | 1.437 | 0.963 | 0.951 |
| (3 1 −1) | 120 | 160.0 | no | 7 Mg–F, 4 Sc–F, 2 Sm–F, 9 In–F | 2.81 | 1.466 | 0.970 | 0.970 |
| (101) | 180 | 199.6 | yes | 4 In–F, 12 Sm–F, 4 Sc–F | 2.47 | 1.475 | 0.981 | 0.981 |
| (111) | 120 | 152.7 | no | 9 Sm–F, 4 Mg–F, 5 Sc–F, 4 In–F | 2.72 | 1.629 | 1.015 (cut to 40 steps, as more were rejected) | rejected |
| (111) | 120 | 152.7 | no | 11 Sm–F, 4 In–F, 4 Mg–F, 4 Sc–F | 2.92 | 1.729 | 1.023 | 1.023 |
| (110) | 120 | 119.4 | no | 6 In–F, 4 Sc–F, 3 Mg–F | 0.97 | 1.459 | 1.043 | 1.043 |
| (100) | 120 | 120.1 | no | 10 In–F, 6 Sm–F | 1.45 | 1.439 | 1.059 | 1.059 |
| (100) | 120 | 120.1 | no | 10 In–F, 6 Sm–F | 1.16 | 1.433 | 1.067 | 1.067 |
| (2 0 −1) | 120 | 94.8 | no | 2 Sc–F, 3 Mg–F, 4 Sm–F, 5 In–F | 1.05 | 1.410 | 1.081 | 1.080 |
| (310) | 120 | 146.5 | no | 4 Sc–F, 9 Sm–F, 2 Mg–F, 5 In–F | 2.90 | 1.758 | 1.090 | 1.090 |
| (4 0 −1) | 120 | 131.7 | no | 2 Sc–F, 5 Mg–F, 8 In–F, 4 Sm–F | 1.46 | 1.493 | 1.095 | 1.095 |
| (1 1 −1) | 120 | 144.4 | no | 6 In–F, 10 Sm–F, 3 Sc–F, 3 Mg–F | 2.64 | 1.682 | 1.096 | 1.096 |
| (101) | 180 | 199.6 | no | 2 Sc–F, 2 Mg–F, 8 In–F, 8 Sm–F | 2.28 | 1.803 | 1.098 | 1.098 |
| (1 0 −1) | 180 | 173.2 | no | 4 Sc–F, 4 Mg–F, 12 Sm–F, 6 In–F | 1.50 | 1.671 | 1.103 | 1.102 |
| (1 1 −1) | 120 | 144.4 | yes | 10 In–F, 8 Sm–F, 6 Mg–F | 1.75 | 1.844 | 1.106 (cut to 15 steps, as more were rejected) | rejected |
| (001) | 120 | 88.5 | no | 2 In–F, 6 Sm–F, 3 Sc–F | 2.76 | 1.832 | 1.118 | 1.114 |
| (001) | 120 | 88.5 | no | 4 Sm–F, 4 In–F, 2 Mg–F, 1 Sc–F | 2.15 | 1.725 | 1.142 | 1.142 |
| (201) | 120 | 117.9 | no | 5 In–F, 2 Sc–F, 7 Sm–F | 1.88 | 1.694 | 1.146 | 1.146 |
| (111) | 120 | 152.7 | yes | 8 In–F, 10 Sm–F, 6 Sc–F | 1.83 | 1.640 | 1.172 | 1.172 |
| (4 0 −1) | 120 | 131.7 | no | 6 In–F, 6 Sm–F, 4 Sc–F, 3 Mg–F | 1.26 | 1.613 | 1.183 (cut to 15 steps, as more were rejected) | rejected |
| (2 0 −1) | 120 | 94.8 | no | 3 In–F, 6 Sm–F, 4 Sc–F, 1 Mg–F | 2.11 | 1.838 | 1.187 | 1.187 |
| (310) | 120 | 146.5 | no | 8 Sm–F, 6 Sc–F, 3 Mg–F, 2 In–F | 1.95 | 2.156 | 1.198 (cut to 40 steps, as more were rejected) | rejected |
| (201) | 120 | 117.9 | no | 4 Sm–F, 7 In–F, 3 Mg–F | 2.29 | 1.721 | 1.204 | 1.204 |
| (201) | 120 | 117.9 | no | 3 In–F, 9 Sm–F, 2 Sc–F | 2.85 | 1.807 | 1.209 (cut to 40 steps, as more were rejected) | rejected |
| (1 0 −1) | 180 | 173.2 | yes | 12 Sm–F, 4 In–F, 8 Sc–F | 0.74 | 1.828 | 1.214 | 1.213 |
| (4 0 −1) | 120 | 131.7 | no | 9 Sm–F, 7 In–F, 4 Sc–F | 2.75 | 1.897 | 1.228 | 1.228 |
| (3 1 −1) | 120 | 160.0 | yes | 12 Sm–F, 8 Sc–F, 6 In–F | 1.53 | 1.969 | 1.257 (cut to 15 steps, as more were rejected) | rejected |
| (001) | 120 | 88.5 | no | 2 Sm–F, 2 Sc–F, 4 In–F, 3 Mg–F | 2.51 | 1.797 | 1.283 (cut to 40 steps, as more were rejected) | rejected |
| (111) | 120 | 152.7 | yes | 4 Sc–F, 2 Mg–F, 4 Sm–F, 12 In–F | 1.37 | 1.883 | 1.412 (cut to 15 steps, as more were rejected) | rejected |
| (001) | 120 | 88.5 | no | 4 In–F, 7 Sm–F, 2 Sc–F | 2.85 | 2.323 | 1.454 | 1.453 |
| (1 1 −1) | 120 | 144.4 | no | 7 In–F, 11 Sm–F, 7 Sc–F | 1.54 | 1.993 | 1.484 (cut to 15 steps, as more were rejected) | rejected |
| (2 0 −1) | 120 | 94.8 | no | 6 In–F, 8 Sm–F, 3 Sc–F | 2.04 | 2.395 | 1.568 (cut to 40 steps, as more were rejected) | rejected |
| (010) | 180 | 231.1 | yes | 10 Mg–F, 20 Sm–F, 12 Sc–F, 8 In–F | 1.78 | 3.061 | 1.671 (cut to 15 steps, as more were rejected) | rejected |
| (111) | 120 | 152.7 | yes | 14 Sc–F, 12 In–F | 1.67 | 2.713 | 1.736 (cut to 15 steps, as more were rejected) | rejected |
| (100) | 60 | 60.1 | no | 6 Sm–F, 2 In–F | 0.67 | 2.380 | 2.091 | 2.090 |

A face's best cut is its lowest, though a tie within 5% goes to one with like sides, and then to the one with fewest atoms. The whole ranking took 17 minutes on a machine with 16 CPU cores.

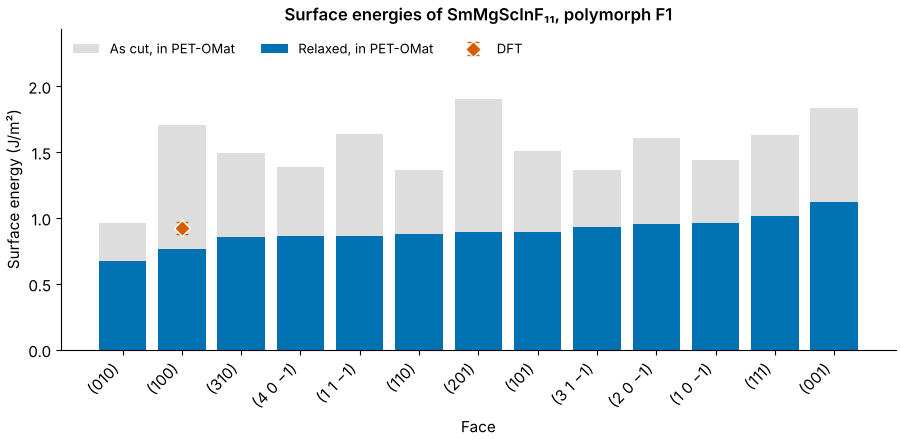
The energy of each face's best cut, before and after relaxing in PET-OMat, and in DFT for the faces that were run there, with their numerical errors where those are larger than the markers.

### The equilibrium shape

By Wulff's construction, the shape of least surface energy for its volume has each face at a distance from the centre in proportion to its γ. A face whose plane lies outside the others' doesn't appear. Where a slab's sides differ, both get their mean energy.

| Face | γ (J/m²) | Share of the area |
| --- | --- | --- |
| (010) | 0.677 | 21% |
| (100) | 0.767 | 17% |
| (310) | 0.852 | 12% |
| (4 0 −1) | 0.862 | 10% |
| (1 1 −1) | 0.867 | 15% |
| (110) | 0.879 | none |
| (201) | 0.895 | 6% |
| (101) | 0.896 | 9% |
| (3 1 −1) | 0.930 | 4% |
| (2 0 −1) | 0.952 | 3% |
| (1 0 −1) | 0.963 | 4% |
| (111) | 1.015 | 1% |
| (001) | 1.118 | none |

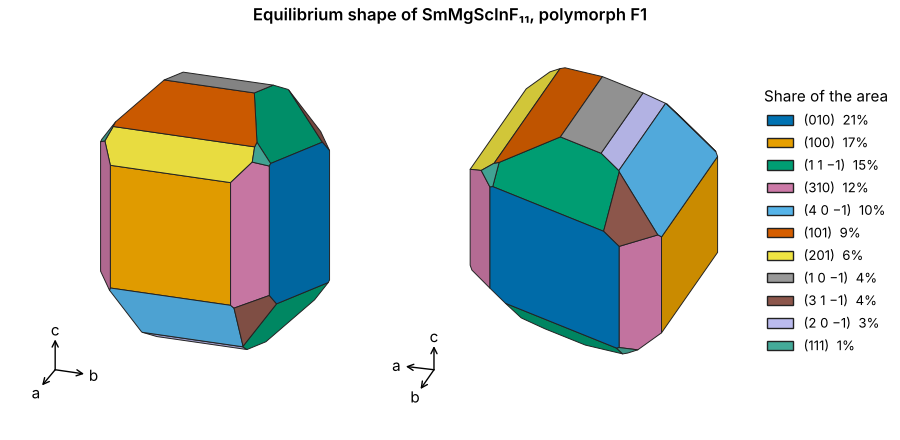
The equilibrium shape by Wulff's construction from PET-OMat's surface energies, seen from two directions. Faces that symmetry makes equal share a colour with their opposites, and the arrows are the cell's edges. It lacks (11 3 3), which gave no usable slab.

The mean over the area is Σ share × γ = 0.823 J/m², and the faces' spread about it is 11% of that. With the distances in units of γ, the shape has an area of 10.88 and a volume of 2.985, so its shape factor A/V^(2/3) is 5.25, against (36π)^(1/3) = 4.84 for a sphere. The crystal has 12.88 Å³ an atom, so a particle whose volume is that of a cube of side L has a surface energy per atom of 51.37 meV/Å² × 5.25 × 12.88 Å³/L, which is 69 meV for 5 nm, 17 meV for 20 nm and 3 meV for 100 nm.

### Slabs in DFT

The face (100) is calculated in r²SCAN+rVV10, in VASP with a 600 eV cutoff. Each run starts from PET-OMat's slab. After each DFT point, the next geometry is the least of PET-OMat's energy with its slope corrected to DFT's forces, within 0.2 Å.

#### The (100) face

The slab has 120 atoms in 1 repeat of the crystal, and as cut is 12.9 Å thick between its outermost atoms, with 15.5 Å of vacuum. Its surface cell is 8.979 by 13.377 Å at 90.0°, with an area of 120.11 Å², and its k-mesh is 2×1×1. The cut breaks 12 Mg–F bonds and 8 In–F bonds in each surface cell. For speed the projectors are applied in real space, here and in the crystal's run. The cell is twice the face's smallest, so that a plane of atoms can be shared between the two sides. A symmetry turns one side into the other, so the slab has no dipole. The 44 atoms nearest the middle are held.

The crystal itself is calculated first, in a cell with the same surface vectors and a 2×1×2 mesh, so that errors of the mesh cancel. VASP printed:

```
  FREE ENERGIE OF THE ION-ELECTRON SYSTEM (eV)
  ---------------------------------------------------
  free  energy   TOTEN  =     -1263.45433790 eV

  energy  without entropy=    -1263.45433790  energy(sigma->0) =    -1263.45433790

 POSITION                                       TOTAL-FORCE (eV/Angst)
 -----------------------------------------------------------------------------------
     -5.33517      3.45371      6.00809        -0.012008      0.005832      0.011130
     -8.22983      4.69421      2.81825        -0.004020     -0.000011      0.001076
     -4.24124     -1.01600     10.11571         0.010746     -0.008007     -0.008155
     -4.69771      5.32855     11.07412         0.012008     -0.005832     -0.011130
     -7.24937      1.47634      5.04611        -0.002820     -0.008045      0.008062
     -7.58553      5.30899      6.96649         0.011239      0.008210      0.007317
     -5.34349      7.09558      7.84328        -0.004892     -0.003863     -0.016563
    -10.46357      4.38608      8.22095        -0.012081      0.003689      0.005938
     -8.03367      2.60631      7.84328         0.003791     -0.003573     -0.017264
     -9.13592      3.47327     10.11571        -0.011239     -0.008210     -0.007317
     -9.47208     -1.67262     12.03610         0.002820      0.008045     -0.008062
     -5.13048      0.53672     11.97586         0.008595     -0.005928     -0.002879
     -6.18802      2.81528      3.22372        -0.001893      0.002010      0.000085
    -10.28141      2.80600      3.42626         0.002045      0.001848     -0.001561
     -8.47477      3.75627      5.10634         0.008640      0.005828      0.002811
     -7.02544     -1.55812     11.15909        -0.004355      0.009816     -0.004754
     -7.18915      0.04672      0.98708         0.001893     -0.002010     -0.000085
     -8.75720      6.60833      1.02689        -0.004270      0.005136      0.004803
     -8.75720      0.74293      3.18391        -0.003188     -0.005430     -0.005356
     -9.78433      0.05599      0.78454        -0.002045     -0.001848      0.001561
     -8.22983      2.65705      1.39256        -0.003256     -0.000436     -0.001244
     -6.12779      5.96561      5.04611         0.002462     -0.008427      0.008466
     -8.04200     -1.03556      6.00809         0.010438      0.006074      0.010324
    -11.83592      0.20494      2.81825         0.003256      0.000436      0.001244
     -8.68778      6.17595      9.23893        -0.003791      0.003573      0.017264
     -8.67945      0.83928     11.07412        -0.010438     -0.006074     -0.010324
    -10.36973      5.85111      5.92311        -0.005200     -0.009867      0.005134
     -9.60217     -0.10319      8.22095         0.011939      0.003315      0.006237
     -6.25788      4.39618      8.86125         0.012081     -0.003689     -0.005938
     -4.68938      1.68668      9.23893         0.004892      0.003863      0.016563
     -5.79163      0.81972      6.96649        -0.010746      0.008007      0.008155
     -7.11928     -0.09309      8.86125        -0.011939     -0.003315     -0.006237
     -6.35172      2.93115     11.15909         0.005200      0.009867     -0.005134
     -8.24669      5.02599     11.97586        -0.008640     -0.005828     -0.002811
     -9.78434      7.29527      3.42626        -0.002193      0.001918     -0.001940
     -7.18916      7.30455      3.22372         0.003236      0.002083      0.000334
    -11.59098     -0.73300      5.10634        -0.008595      0.005928      0.002879
     -3.90508      2.81665     12.03610        -0.002462      0.008427     -0.008466
    -10.28141      4.54526      0.78454         0.002193     -0.001918      0.001940
    -11.30854      2.11906      1.02689         0.003188      0.005430      0.005356
    -11.30854      5.23221      3.18391         0.004270     -0.005136     -0.004803
    -12.87659      4.53599      0.98708        -0.003236     -0.002083     -0.000334
    -11.83592      7.14633      1.39256         0.004020      0.000011     -0.001076
     -9.69602      1.36184      5.92311         0.004355     -0.009816      0.004754
      1.35341      3.45371      6.00809        -0.012008      0.005832      0.011130
     -1.54124      4.69421      2.81825        -0.004020     -0.000011      0.001076
      2.44734     -1.01600     10.11571         0.010746     -0.008007     -0.008155
      1.99088      5.32855     11.07412         0.012008     -0.005832     -0.011130
     -0.56079      1.47634      5.04611        -0.002820     -0.008045      0.008062
     -0.89695      5.30899      6.96649         0.011239      0.008210      0.007317
      1.34509      7.09558      7.84328        -0.004892     -0.003863     -0.016563
     -3.77499      4.38608      8.22095        -0.012081      0.003689      0.005938
     -1.34509      2.60631      7.84328         0.003791     -0.003573     -0.017264
     -2.44734      3.47327     10.11571        -0.011239     -0.008210     -0.007317
     -2.78350     -1.67262     12.03610         0.002820      0.008045     -0.008062
      1.55811      0.53672     11.97586         0.008595     -0.005928     -0.002879
      0.50057      2.81528      3.22372        -0.001893      0.002010      0.000085
     -3.59283      2.80600      3.42626         0.002045      0.001848     -0.001561
     -1.78619      3.75627      5.10634         0.008640      0.005828      0.002811
     -0.33686     -1.55812     11.15909        -0.004355      0.009816     -0.004754
     -0.50057      0.04672      0.98708         0.001893     -0.002010     -0.000085
     -2.06862      6.60833      1.02689        -0.004270      0.005136      0.004803
     -2.06862      0.74293      3.18391        -0.003188     -0.005430     -0.005356
     -3.09575      0.05599      0.78454        -0.002045     -0.001848      0.001561
     -1.54124      2.65705      1.39256        -0.003256     -0.000436     -0.001244
      0.56079      5.96561      5.04611         0.002462     -0.008427      0.008466
     -1.35342     -1.03556      6.00809         0.010438      0.006074      0.010324
     -5.14734      0.20494      2.81825         0.003256      0.000436      0.001244
     -1.99920      6.17595      9.23893        -0.003791      0.003573      0.017264
     -1.99087      0.83928     11.07412        -0.010438     -0.006074     -0.010324
     -3.68115      5.85111      5.92311        -0.005200     -0.009867      0.005134
     -2.91359     -0.10319      8.22095         0.011939      0.003315      0.006237
      0.43070      4.39618      8.86125         0.012081     -0.003689     -0.005938
      1.99920      1.68668      9.23893         0.004892      0.003863      0.016563
      0.89695      0.81972      6.96649        -0.010746      0.008007      0.008155
     -0.43070     -0.09309      8.86125        -0.011939     -0.003315     -0.006237
      0.33686      2.93115     11.15909         0.005200      0.009867     -0.005134
     -1.55811      5.02599     11.97586        -0.008640     -0.005828     -0.002811
     -3.09576      7.29527      3.42626        -0.002193      0.001918     -0.001940
     -0.50057      7.30455      3.22372         0.003236      0.002083      0.000334
     -4.90240     -0.73300      5.10634        -0.008595      0.005928      0.002879
      2.78350      2.81665     12.03610        -0.002462      0.008427     -0.008466
     -3.59283      4.54526      0.78454         0.002193     -0.001918      0.001940
     -4.61996      2.11906      1.02689         0.003188      0.005430      0.005356
     -4.61996      5.23221      3.18391         0.004270     -0.005136     -0.004803
     -6.18801      4.53599      0.98708        -0.003236     -0.002083     -0.000334
     -5.14734      7.14633      1.39256         0.004020      0.000011     -0.001076
     -3.00743      1.36184      5.92311         0.004355     -0.009816      0.004754
     -5.01644     -0.09814      8.54110        -0.000000      0.000000     -0.000000
     -8.57661      8.16490      2.10540         0.007035     -0.000035      0.000390
     -8.36073      4.39113      8.54110        -0.000000      0.000000      0.000000
    -11.48913      3.67563      2.10540        -0.007035      0.000035     -0.000390
      1.67215     -0.09814      8.54110        -0.000000      0.000000     -0.000000
     -1.88803      8.16490      2.10540         0.007035     -0.000035      0.000390
     -1.67215      4.39113      8.54110        -0.000000     -0.000000      0.000000
     -4.80055      3.67563      2.10540        -0.007035      0.000035     -0.000390
     -8.21815      2.60578      3.52827         0.006938      0.002935     -0.005115
     -8.21815      4.74549      0.68253         0.007020     -0.002835      0.005651
    -11.84760      7.09505      3.52827        -0.007020      0.002835     -0.005651
    -11.84760      0.25622      0.68253        -0.006938     -0.002935      0.005115
     -1.52957      2.60578      3.52827         0.006938      0.002935     -0.005115
     -1.52957      4.74549      0.68253         0.007020     -0.002835      0.005651
     -5.15901      7.09505      3.52827        -0.007020      0.002835     -0.005651
     -5.15901      0.25622      0.68253        -0.006938     -0.002935      0.005115
     -4.65131      3.53540     10.06562        -0.009587     -0.000802     -0.007120
     -5.38156      5.24686      7.01659         0.009587      0.000802      0.007120
     -8.72585     -0.95388     10.06562         0.009420     -0.000147     -0.007676
     -7.99560      0.75759      7.01659        -0.009420      0.000147      0.007676
      2.03727      3.53540     10.06562        -0.009587     -0.000802     -0.007120
      1.30702      5.24686      7.01659         0.009587      0.000802      0.007120
     -2.03727     -0.95388     10.06562         0.009420     -0.000147     -0.007676
     -1.30702      0.75759      7.01659        -0.009420      0.000147      0.007676
     -5.08354     -1.71978     12.18887        -0.005704      0.006003     -0.008015
     -8.42783      6.01276      4.89333        -0.004598     -0.006769      0.008437
     -8.29362      2.76950     12.18887         0.004598      0.006769     -0.008437
    -11.63792      1.52349      4.89333         0.005704     -0.006003      0.008015
      1.60504     -1.71978     12.18887        -0.005704      0.006003     -0.008015
     -1.73925      6.01276      4.89333        -0.004598     -0.006769      0.008437
     -1.60504      2.76950     12.18887         0.004598      0.006769     -0.008437
     -4.94933      1.52349      4.89333         0.005704     -0.006003      0.008015
 -----------------------------------------------------------------------------------
    total drift:                               -0.000819     -0.009060     -0.004058
```

Its 120 atoms have −1263.4543 eV, or −10.52879 eV each, and its largest force is 0.018 eV/Å. Those leftover forces are taken off the slab's, and the work that they do is added back to its energy, so that only the face moves the atoms.

The slab's point 1:

```
       N       E                     dE             d eps       ncg     rms          rms(c)
DAV:   1    -0.125315476075E+04   -0.12532E+04   -0.38064E+01  4380   0.350E+01    0.118E+01
DAV:   2    -0.125107281438E+04    0.20819E+01   -0.88599E+00  4575   0.177E+01    0.795E+00
DAV:   3    -0.124892131402E+04    0.21515E+01   -0.59761E+00  4500   0.146E+01    0.295E+00
DAV:   4    -0.124900694874E+04   -0.85635E-01   -0.16273E+00  4635   0.819E+00    0.292E+00
DAV:   5    -0.124902781639E+04   -0.20868E-01   -0.15003E-01  4680   0.294E+00    0.324E+00
DAV:   6    -0.124896828835E+04    0.59528E-01   -0.92152E-02  4650   0.214E+00    0.278E+00
DAV:   7    -0.124895689696E+04    0.11391E-01   -0.16711E-01  4680   0.239E+00    0.238E+00
DAV:   8    -0.124893557329E+04    0.21324E-01   -0.69260E-02  4500   0.195E+00    0.192E+00
DAV:   9    -0.124892174755E+04    0.13826E-01   -0.19967E-02  4680   0.785E-01    0.151E+00
DAV:  10    -0.124891965962E+04    0.20879E-02   -0.60010E-03  4680   0.478E-01    0.140E+00
DAV:  11    -0.124891362082E+04    0.60388E-02   -0.31579E-03  4485   0.647E-01    0.102E+00
DAV:  12    -0.124890832869E+04    0.52921E-02   -0.90581E-03  4575   0.635E-01    0.607E-01
DAV:  13    -0.124890856350E+04   -0.23481E-03   -0.50005E-03  4590   0.369E-01    0.402E-01
DAV:  14    -0.124890844389E+04    0.11961E-03   -0.29651E-03  4335   0.486E-01    0.128E-01
DAV:  15    -0.124890943494E+04   -0.99105E-03   -0.37657E-03  4500   0.298E-01    0.984E-02
DAV:  16    -0.124891045365E+04   -0.10187E-02   -0.93867E-04  4110   0.230E-01    0.111E-01
DAV:  17    -0.124891122649E+04   -0.77283E-03   -0.19159E-04  2520   0.834E-02    0.126E-01
DAV:  18    -0.124891141154E+04   -0.18505E-03   -0.39797E-05  1980   0.666E-02    0.130E-01
DAV:  19    -0.124891230364E+04   -0.89210E-03   -0.14051E-04  2205   0.630E-02    0.998E-02
DAV:  20    -0.124891265799E+04   -0.35435E-03   -0.42366E-05  2040   0.531E-02    0.874E-02
DAV:  21    -0.124891279027E+04   -0.13229E-03   -0.63475E-05  2115   0.533E-02    0.712E-02
DAV:  22    -0.124891293795E+04   -0.14768E-03   -0.65152E-05  2160   0.570E-02    0.478E-02
DAV:  23    -0.124891296347E+04   -0.25515E-04   -0.32395E-05  1935   0.546E-02
   1 F= -.12489130E+04 E0= -.12489130E+04  d E =-.314058E-14

  FREE ENERGIE OF THE ION-ELECTRON SYSTEM (eV)
  ---------------------------------------------------
  free  energy   TOTEN  =     -1248.91296347 eV

  energy  without entropy=    -1248.91296347  energy(sigma->0) =    -1248.91296347

 POSITION                                       TOTAL-FORCE (eV/Angst)
 -----------------------------------------------------------------------------------
     -5.98038      4.59516      8.02498         0.011574     -0.129534      0.465318
     -7.64888      0.15690      7.68512        -0.351476     -0.292873      0.397810
    -12.66896      4.59516      8.02498         0.011574     -0.129534      0.465318
     -0.96030      0.15690      7.68512        -0.351476     -0.292873      0.397810
     -8.75864      6.21829      8.22398         0.142374      0.073024      0.315031
     -2.07005      6.21829      8.22398         0.142374      0.073024      0.315031
     -4.17435      1.78948      8.19659        -0.074523      0.414456      0.321613
    -10.86294      1.78948      8.19659        -0.074523      0.414456      0.321613
     -4.10329      7.98531      9.20921         0.193297     -0.113699      0.189734
    -10.79187      7.98531      9.20921         0.193297     -0.113699      0.189734
     -9.00874      3.64875      9.20438         0.029784     -0.005349      0.200920
     -2.32015      3.64875      9.20438         0.029784     -0.005349      0.200920
     -4.58021      5.21909     10.26321        -0.002663      0.004648     -0.012237
     -8.47571      0.67288     10.41993        -0.034532      0.031409     -0.007674
    -11.26879      5.21909     10.26321        -0.002663      0.004648     -0.012237
     -1.78713      0.67288     10.41993        -0.034532      0.031409     -0.007674
     -6.45410      3.15966     10.15523        -0.012909      0.083079     -0.015982
    -13.14268      3.15966     10.15523        -0.012909      0.083079     -0.015982
     -6.90133      6.94745      9.92725        -0.033535     -0.069612      0.010139
     -0.21275      6.94745      9.92725        -0.033535     -0.069612      0.010139
     -5.22718      0.52823     11.15906         0.020116      0.006339      0.002511
     -8.12029      4.97622     11.12173         0.022683     -0.012668     -0.179568
    -11.91576      0.52823     11.15906         0.020116      0.006339      0.002511
     -1.43171      4.97622     11.12173         0.022683     -0.012668     -0.179568
     -9.37100      7.20525     11.15296        -0.034056     -0.043048      0.061139
     -3.90224      2.73703     11.13963         0.031857     -0.001457      0.004691
     -2.68242      7.20525     11.15296        -0.034056     -0.043048      0.061139
    -10.59083      2.73703     11.13963         0.031857     -0.001457      0.004691
     -6.44004      5.97626     12.84484        -0.001712      0.231144     -0.358156
     -6.93712      1.48699     12.84484        -0.071518      0.155624     -0.042652
    -13.12863      5.97626     12.84484        -0.001712      0.231144     -0.358156
     -0.24854      1.48699     12.84484        -0.071518      0.155624     -0.042652
     -3.84486      5.96698     13.04738         0.135261      0.145603     -0.283435
     -9.53230      1.47771     13.04738        -0.027779      0.018026     -0.039313
    -10.53344      5.96698     13.04738         0.135261      0.145603     -0.283435
     -2.84372      1.47771     13.04738        -0.027779      0.018026     -0.039313
     -5.41291      3.55005     13.08719         0.129666     -0.198179     -0.276671
     -7.96425      8.03933     13.08719        -0.119740     -0.102948     -0.063868
    -12.10149      3.55005     13.08719         0.129666     -0.198179     -0.276671
     -1.27567      8.03933     13.08719        -0.119740     -0.102948     -0.063868
     -4.88553      8.57732     13.45286         0.062378      0.036507     -0.125581
     -8.49163      4.08805     13.45286        -0.036560     -0.037302     -0.296291
    -11.57412      8.57732     13.45286         0.062378      0.036507     -0.125581
     -1.80305      4.08805     13.45286        -0.036560     -0.037302     -0.296291
     -4.88553      1.63593     14.87855         0.062378     -0.036507      0.125581
    -11.57412      1.63593     14.87855         0.062378     -0.036507      0.125581
     -8.49163      6.12521     14.87855        -0.036560      0.037302      0.296291
     -1.80305      6.12521     14.87855        -0.036560      0.037302      0.296291
     -5.41291      6.66320     15.24421         0.129666      0.198179      0.276671
     -7.96425      2.17393     15.24421        -0.119740      0.102948      0.063868
    -12.10149      6.66320     15.24421         0.129666      0.198179      0.276671
     -1.27567      2.17393     15.24421        -0.119740      0.102948      0.063868
     -2.84372      8.73554     15.28402        -0.027779     -0.018026      0.039313
     -3.84486      4.24627     15.28402         0.135261     -0.145603      0.283435
     -9.53230      8.73554     15.28402        -0.027779     -0.018026      0.039313
    -10.53344      4.24627     15.28402         0.135261     -0.145603      0.283435
     -6.93712      8.72627     15.48657        -0.071518     -0.155624      0.042652
     -6.44004      4.23700     15.48657        -0.001712     -0.231144      0.358156
     -0.24854      8.72627     15.48657        -0.071518     -0.155624      0.042652
    -13.12863      4.23700     15.48657        -0.001712     -0.231144      0.358156
     -3.90224      7.47622     17.19178         0.031857      0.001457     -0.004691
     -2.68242      3.00801     17.17844        -0.034056      0.043048     -0.061139
    -10.59083      7.47622     17.19178         0.031857      0.001457     -0.004691
     -9.37100      3.00801     17.17844        -0.034056      0.043048     -0.061139
     -5.22718      0.70649     17.17235         0.020116     -0.006339     -0.002511
     -8.12029      5.23704     17.20967         0.022683      0.012668      0.179568
    -11.91576      0.70649     17.17235         0.020116     -0.006339     -0.002511
     -1.43171      5.23704     17.20967         0.022683      0.012668      0.179568
     -6.90133      3.26581     18.40415        -0.033535      0.069612     -0.010139
     -6.45410      7.05359     18.17617        -0.012909     -0.083079      0.015982
     -0.21275      3.26581     18.40415        -0.033535      0.069612     -0.010139
    -13.14268      7.05359     18.17617        -0.012909     -0.083079      0.015982
     -1.78713      0.56183     17.91148        -0.034532     -0.031409      0.007674
     -4.58021      4.99417     18.06820        -0.002663     -0.004648      0.012237
     -8.47571      0.56183     17.91148        -0.034532     -0.031409      0.007674
    -11.26879      4.99417     18.06820        -0.002663     -0.004648      0.012237
     -4.10329      2.22795     19.12220         0.193297      0.113699     -0.189734
    -10.79187      2.22795     19.12220         0.193297      0.113699     -0.189734
     -2.32015      6.56450     19.12702         0.029784      0.005349     -0.200920
     -9.00874      6.56450     19.12702         0.029784      0.005349     -0.200920
     -2.07005      3.99497     20.10742         0.142374     -0.073024     -0.315031
     -4.17435      8.42378     20.13481        -0.074523     -0.414456     -0.321613
     -8.75864      3.99497     20.10742         0.142374     -0.073024     -0.315031
    -10.86294      8.42378     20.13481        -0.074523     -0.414456     -0.321613
     -7.64888      1.07781     20.64628        -0.351476      0.292873     -0.397810
     -5.98038      5.61809     20.30642         0.011574      0.129534     -0.465318
     -0.96030      1.07781     20.64628        -0.351476      0.292873     -0.397810
    -12.66896      5.61809     20.30642         0.011574      0.129534     -0.465318
     -7.52041      5.05861      9.11017        -0.099960      0.063380     -0.096708
     -0.83182      5.05861      9.11017        -0.099960      0.063380     -0.096708
     -5.23232      5.10663     14.16570        -0.070352     -0.000000     -0.000000
     -8.14484      0.61736     14.16570         0.062865     -0.000000     -0.000000
    -11.92091      5.10663     14.16570        -0.070352     -0.000000     -0.000000
     -1.45626      0.61736     14.16570         0.062865     -0.000000     -0.000000
     -0.83182      5.15465     19.22123        -0.099960     -0.063380      0.096708
     -7.52041      5.15465     19.22123        -0.099960     -0.063380      0.096708
     -8.50330      6.17648     12.74283         0.153529     -0.027105      0.190233
     -1.81472      6.17648     12.74283         0.153529     -0.027105      0.190233
     -4.87386      1.68721     12.74283        -0.056408     -0.316429      0.272605
    -11.56244      1.68721     12.74283        -0.056408     -0.316429      0.272605
     -4.87386      8.52604     15.58857        -0.056408      0.316429     -0.272605
     -8.50330      4.03677     15.58857         0.153529      0.027105     -0.190233
    -11.56244      8.52604     15.58857        -0.056408      0.316429     -0.272605
     -1.81472      4.03677     15.58857         0.153529      0.027105     -0.190233
     -4.55183      3.48334      9.09550        -0.051865     -0.081688     -0.040344
    -11.24041      3.48334      9.09550        -0.051865     -0.081688     -0.040344
     -8.74427      8.15743      8.97316         0.042314     -0.039044     -0.181336
     -2.05569      8.15743      8.97316         0.042314     -0.039044     -0.181336
     -2.05569      2.05583     19.35824         0.042314      0.039044      0.181336
     -4.55183      6.72991     19.23590        -0.051865      0.081688      0.040344
     -8.74427      2.05583     19.35824         0.042314      0.039044      0.181336
    -11.24041      6.72991     19.23590        -0.051865      0.081688      0.040344
     -4.99654      7.25048     11.18339         0.008110     -0.006651     -0.040352
     -8.31112      2.66852     11.33445         0.030037      0.013874      0.005821
    -11.68512      7.25048     11.18339         0.008110     -0.006651     -0.040352
     -1.62253      2.66852     11.33445         0.030037      0.013874      0.005821
     -4.99654      2.96277     17.14801         0.008110      0.006651      0.040352
     -8.31112      7.54473     16.99695         0.030037     -0.013874     -0.005821
    -11.68512      2.96277     17.14801         0.008110      0.006651      0.040352
     -1.62253      7.54473     16.99695         0.030037     -0.013874     -0.005821
 -----------------------------------------------------------------------------------
    total drift:                                0.012073     -0.000254      0.000397
```

The slab's point 2, which is its lowest:

```
       N       E                     dE             d eps       ncg     rms          rms(c)
DAV:   1    -0.986644206413E+03   -0.98664E+03   -0.23730E+04  3840   0.629E+02    0.478E+01
DAV:   2    -0.123224153230E+04   -0.24560E+03   -0.24347E+03  4605   0.192E+02    0.154E+01
DAV:   3    -0.124954036139E+04   -0.17299E+02   -0.18213E+02  4680   0.773E+01    0.126E+01
DAV:   4    -0.125090967061E+04   -0.13693E+01   -0.25124E+01  4680   0.329E+01    0.112E+01
DAV:   5    -0.125098036333E+04   -0.70693E-01   -0.44790E+00  4680   0.136E+01    0.106E+01
DAV:   6    -0.125056474685E+04    0.41562E+00   -0.10469E+00  4635   0.661E+00    0.933E+00
DAV:   7    -0.124959085035E+04    0.97390E+00   -0.62885E+00  4620   0.102E+01    0.683E+00
DAV:   8    -0.124967033463E+04   -0.79484E-01   -0.13136E+00  4665   0.642E+00    0.384E+00
DAV:   9    -0.124991462644E+04   -0.24429E+00   -0.58436E-01  4665   0.404E+00    0.593E+00
DAV:  10    -0.124969855664E+04    0.21607E+00   -0.31827E-01  4425   0.364E+00    0.322E+00
DAV:  11    -0.124959714673E+04    0.10141E+00   -0.55703E-01  4680   0.269E+00    0.167E+00
DAV:  12    -0.124960886764E+04   -0.11721E-01   -0.75055E-02  4515   0.198E+00    0.132E+00
DAV:  13    -0.124960738414E+04    0.14835E-02   -0.15320E-02  4530   0.644E-01    0.113E+00
DAV:  14    -0.124960348914E+04    0.38950E-02   -0.17373E-02  4320   0.723E-01    0.111E+00
DAV:  15    -0.124960691509E+04   -0.34260E-02   -0.14998E-02  4620   0.575E-01    0.123E+00
DAV:  16    -0.124960674850E+04    0.16659E-03   -0.45675E-03  4350   0.461E-01    0.852E-01
DAV:  17    -0.124960775317E+04   -0.10047E-02   -0.31508E-03  4140   0.218E-01    0.474E-01
DAV:  18    -0.124960884929E+04   -0.10961E-02   -0.12869E-03  4170   0.179E-01    0.210E-01
DAV:  19    -0.124960947172E+04   -0.62243E-03   -0.25563E-04  2490   0.114E-01    0.332E-01
DAV:  20    -0.124961001940E+04   -0.54768E-03   -0.48207E-04  3705   0.116E-01    0.438E-01
DAV:  21    -0.124961039806E+04   -0.37866E-03   -0.18552E-03  4125   0.172E-01    0.932E-02
DAV:  22    -0.124961056183E+04   -0.16377E-03   -0.15962E-04  2460   0.103E-01    0.683E-02
DAV:  23    -0.124961093489E+04   -0.37305E-03   -0.22296E-04  2685   0.777E-02    0.137E-01
DAV:  24    -0.124961111246E+04   -0.17757E-03   -0.44497E-05  2025   0.713E-02    0.145E-01
DAV:  25    -0.124961130204E+04   -0.18958E-03   -0.73371E-05  2025   0.530E-02    0.170E-01
DAV:  26    -0.124961145372E+04   -0.15168E-03   -0.90281E-05  2190   0.597E-02    0.138E-01
DAV:  27    -0.124961150693E+04   -0.53205E-04   -0.24135E-05  1935   0.442E-02    0.114E-01
DAV:  28    -0.124961153376E+04   -0.26836E-04   -0.31043E-05  1890   0.534E-02
   1 F= -.12496115E+04 E0= -.12496115E+04  d E =-.140268E-15

  FREE ENERGIE OF THE ION-ELECTRON SYSTEM (eV)
  ---------------------------------------------------
  free  energy   TOTEN  =     -1249.61153376 eV

  energy  without entropy=    -1249.61153376  energy(sigma->0) =    -1249.61153376

 POSITION                                       TOTAL-FORCE (eV/Angst)
 -----------------------------------------------------------------------------------
     -5.93557      4.70203      8.18142        -0.007505     -0.012507      0.021197
     -7.84888      8.93544      7.69193        -0.019171      0.008792      0.030625
    -12.62415      4.70203      8.18142        -0.007505     -0.012507      0.021197
     -1.16030      8.93544      7.69193        -0.019171      0.008792      0.030625
     -8.84764      6.11965      8.42398         0.014738      0.011322      0.053736
     -2.15906      6.11965      8.42398         0.014738      0.011322      0.053736
     -4.36529      1.84153      8.39659         0.037620      0.053537      0.021603
    -11.05387      1.84153      8.39659         0.037620      0.053537      0.021603
     -4.17108      7.93561      9.29756         0.031284     -0.005779      0.000330
    -10.85966      7.93561      9.29756         0.031284     -0.005779      0.000330
     -8.97572      3.57017      9.26466        -0.023890      0.022309      0.028755
     -2.28714      3.57017      9.26466        -0.023890      0.022309      0.028755
     -4.49735      5.27045     10.39735         0.033884     -0.000305     -0.007116
     -8.46467      0.69449     10.43159        -0.026483     -0.036215      0.008189
    -11.18593      5.27045     10.39735         0.033884     -0.000305     -0.007116
     -1.77609      0.69449     10.43159        -0.026483     -0.036215      0.008189
     -6.45456      3.32148     10.26451        -0.017893     -0.004780     -0.031888
    -13.14314      3.32148     10.26451        -0.017893     -0.004780     -0.031888
     -6.94019      6.91607     10.03401        -0.017964      0.005245      0.002676
     -0.25161      6.91607     10.03401        -0.017964      0.005245      0.002676
     -5.24817      0.56114     11.16199         0.021762     -0.003763      0.003797
     -8.21899      4.99166     11.13121        -0.009236     -0.012567     -0.022812
    -11.93675      0.56114     11.16199         0.021762     -0.003763      0.003797
     -1.53041      4.99166     11.13121        -0.009236     -0.012567     -0.022812
     -9.40051      7.26930     11.22096         0.000739      0.013091     -0.049459
     -3.88983      2.76009     11.20178        -0.003839      0.019129     -0.019520
     -2.71193      7.26930     11.22096         0.000739      0.013091     -0.049459
    -10.57842      2.76009     11.20178        -0.003839      0.019129     -0.019520
     -6.44004      5.97626     12.84484        -0.084816      0.134743     -0.285898
     -6.93712      1.48699     12.84484        -0.025329      0.071821      0.131404
    -13.12863      5.97626     12.84484        -0.084816      0.134743     -0.285898
     -0.24854      1.48699     12.84484        -0.025329      0.071821      0.131404
     -3.84486      5.96698     13.04738         0.108722      0.138980     -0.092657
     -9.53230      1.47771     13.04738        -0.012740     -0.103172      0.124427
    -10.53344      5.96698     13.04738         0.108722      0.138980     -0.092657
     -2.84372      1.47771     13.04738        -0.012740     -0.103172      0.124427
     -5.41291      3.55005     13.08719         0.048893     -0.166158     -0.154905
     -7.96425      8.03933     13.08719         0.029339     -0.027464      0.015644
    -12.10149      3.55005     13.08719         0.048893     -0.166158     -0.154905
     -1.27567      8.03933     13.08719         0.029339     -0.027464      0.015644
     -4.88553      8.57732     13.45286         0.038102      0.044186     -0.159505
     -8.49163      4.08805     13.45286         0.008382     -0.037384     -0.205143
    -11.57412      8.57732     13.45286         0.038102      0.044186     -0.159505
     -1.80305      4.08805     13.45286         0.008382     -0.037384     -0.205143
     -4.88553      1.63593     14.87855         0.038102     -0.044186      0.159505
    -11.57412      1.63593     14.87855         0.038102     -0.044186      0.159505
     -8.49163      6.12521     14.87855         0.008382      0.037384      0.205143
     -1.80305      6.12521     14.87855         0.008382      0.037384      0.205143
     -5.41291      6.66320     15.24421         0.048893      0.166158      0.154905
     -7.96425      2.17393     15.24421         0.029339      0.027464     -0.015644
    -12.10149      6.66320     15.24421         0.048893      0.166158      0.154905
     -1.27567      2.17393     15.24421         0.029339      0.027464     -0.015644
     -2.84372      8.73554     15.28402        -0.012740      0.103172     -0.124427
     -3.84486      4.24627     15.28402         0.108722     -0.138980      0.092657
     -9.53230      8.73554     15.28402        -0.012740      0.103172     -0.124427
    -10.53344      4.24627     15.28402         0.108722     -0.138980      0.092657
     -6.93712      8.72627     15.48657        -0.025329     -0.071821     -0.131404
     -6.44004      4.23700     15.48657        -0.084816     -0.134743      0.285898
     -0.24854      8.72627     15.48657        -0.025329     -0.071821     -0.131404
    -13.12863      4.23700     15.48657        -0.084816     -0.134743      0.285898
     -3.88983      7.45317     17.12962        -0.003839     -0.019129      0.019520
     -2.71193      2.94396     17.11044         0.000739     -0.013091      0.049459
    -10.57842      7.45317     17.12962        -0.003839     -0.019129      0.019520
     -9.40051      2.94396     17.11044         0.000739     -0.013091      0.049459
     -5.24817      0.67357     17.16942         0.021762      0.003763     -0.003797
     -8.21899      5.22160     17.20019        -0.009236      0.012567      0.022812
    -11.93675      0.67357     17.16942         0.021762      0.003763     -0.003797
     -1.53041      5.22160     17.20019        -0.009236      0.012567      0.022812
     -6.94019      3.29719     18.29739        -0.017964     -0.005245     -0.002676
     -6.45456      6.89178     18.06690        -0.017893      0.004780      0.031888
     -0.25161      3.29719     18.29739        -0.017964     -0.005245     -0.002676
    -13.14314      6.89178     18.06690        -0.017893      0.004780      0.031888
     -1.77609      0.54022     17.89981        -0.026483      0.036215     -0.008189
     -4.49735      4.94280     17.93406         0.033884      0.000305      0.007116
     -8.46467      0.54022     17.89981        -0.026483      0.036215     -0.008189
    -11.18593      4.94280     17.93406         0.033884      0.000305      0.007116
     -4.17108      2.27764     19.03384         0.031284      0.005779     -0.000330
    -10.85966      2.27764     19.03384         0.031284      0.005779     -0.000330
     -2.28714      6.64309     19.06675        -0.023890     -0.022309     -0.028755
     -8.97572      6.64309     19.06675        -0.023890     -0.022309     -0.028755
     -2.15906      4.09361     19.90742         0.014738     -0.011322     -0.053736
     -4.36529      8.37172     19.93481         0.037620     -0.053537     -0.021603
     -8.84764      4.09361     19.90742         0.014738     -0.011322     -0.053736
    -11.05387      8.37172     19.93481         0.037620     -0.053537     -0.021603
     -7.84888      1.27781     20.63948        -0.019171     -0.008792     -0.030625
     -5.93557      5.51123     20.14999        -0.007505      0.012507     -0.021197
     -1.16030      1.27781     20.63948        -0.019171     -0.008792     -0.030625
    -12.62415      5.51123     20.14999        -0.007505      0.012507     -0.021197
     -7.52178      5.02382      9.19534        -0.021312     -0.017367      0.079676
     -0.83320      5.02382      9.19534        -0.021312     -0.017367      0.079676
     -5.23232      5.10663     14.16570         0.032366      0.000000     -0.000000
     -8.14484      0.61736     14.16570         0.024817      0.000000     -0.000000
    -11.92091      5.10663     14.16570         0.032366      0.000000     -0.000000
     -1.45626      0.61736     14.16570         0.024817      0.000000     -0.000000
     -0.83320      5.18943     19.13606        -0.021312      0.017367     -0.079676
     -7.52178      5.18943     19.13606        -0.021312      0.017367     -0.079676
     -8.50330      6.17648     12.74283        -0.065796     -0.000125      0.365736
     -1.81472      6.17648     12.74283        -0.065796     -0.000125      0.365736
     -4.87386      1.68721     12.74283         0.000689     -0.136599      0.287056
    -11.56244      1.68721     12.74283         0.000689     -0.136599      0.287056
     -4.87386      8.52604     15.58857         0.000689      0.136599     -0.287056
     -8.50330      4.03677     15.58857        -0.065796      0.000125     -0.365736
    -11.56244      8.52604     15.58857         0.000689      0.136599     -0.287056
     -1.81472      4.03677     15.58857        -0.065796      0.000125     -0.365736
     -4.51858      3.58553      9.20973        -0.012211     -0.013382      0.064353
    -11.20716      3.58553      9.20973        -0.012211     -0.013382      0.064353
     -8.81522      8.06994      9.11601        -0.030281     -0.041919      0.056809
     -2.12664      8.06994      9.11601        -0.030281     -0.041919      0.056809
     -2.12664      2.14332     19.21540        -0.030281      0.041919     -0.056809
     -4.51858      6.62773     19.12167        -0.012211      0.013382     -0.064353
     -8.81522      2.14332     19.21540        -0.030281      0.041919     -0.056809
    -11.20716      6.62773     19.12167        -0.012211      0.013382     -0.064353
     -5.04296      7.27752     11.26327        -0.006646     -0.006008      0.031411
     -8.30219      2.67081     11.36999        -0.017634      0.007291      0.011763
    -11.73154      7.27752     11.26327        -0.006646     -0.006008      0.031411
     -1.61361      2.67081     11.36999        -0.017634      0.007291      0.011763
     -5.04296      2.93574     17.06813        -0.006646      0.006008     -0.031411
     -8.30219      7.54245     16.96142        -0.017634     -0.007291     -0.011763
    -11.73154      2.93574     17.06813        -0.006646      0.006008     -0.031411
     -1.61361      7.54245     16.96142        -0.017634     -0.007291     -0.011763
 -----------------------------------------------------------------------------------
    total drift:                                0.019649     -0.001142      0.000211
```

The whole job in r²SCAN+rVV10, with the crystal's run, took 96 minutes on half of a machine with 60 CPU cores. For each point the relaxation's driver returned the following. Its force is the largest on a free atom, after the crystal's are taken off.

| Point | Energy (eV) | Work added back (eV) | Largest force (eV/Å) | Surface energy (J/m²) | Expected further fall (J/m²) | Electronic cycles |
| --- | --- | --- | --- | --- | --- | --- |
| 1 | −1248.9130 | 0.0129 | 0.604 | 0.9707 | 0.0451 | 23 |
| 2 | −1249.6115 | 0.0068 | 0.086 | 0.9237 | 0.0031 | 28 |

At the lowest point, γ = (E_slab + W − N e_crystal)/2A = (−1249.6115 + (0.0068) − 120 × (−10.52879))/(2 × 120.11) = 0.05766 eV/Å², or 0.924 J/m². PET-OMat gave 0.767. The largest force on a held atom is 0.37 eV/Å. The relaxation ends here, since a further step is expected to gain under 0.004 J/m².

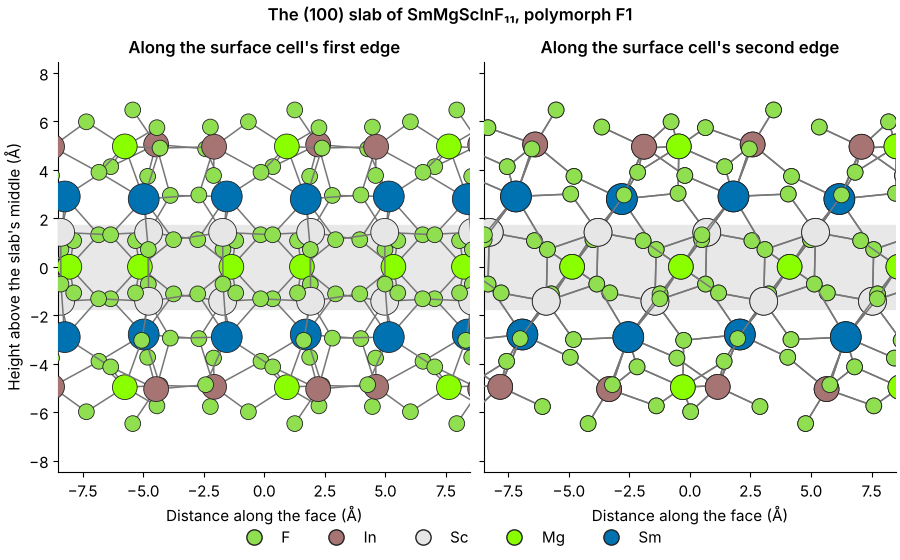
The (100) slab at its lowest point in DFT, seen edge on from two directions, with vacuum above and below. The grey band spans the atoms that were held where the crystal has them.

To test the thickness, the same cut is relaxed in PET-OMat with more repeats and a deeper skin of free atoms, in the cut's own symmetry. It returned:

| Atoms | Thickness (Å) | Energy (eV) | Crystal's energy per atom (eV) | γ (J/m²) |
| --- | --- | --- | --- | --- |
| 120 | 12.87 | −700.7234 | −5.935247 | 0.7674 |
| 240 | 25.74 | −1413.6899 | −5.935247 | 0.7183 |

To test the mesh, the first point is run again on 3×2×1, with the crystal on 3×2×2. The crystal's energy and then the slab's:

```
  FREE ENERGIE OF THE ION-ELECTRON SYSTEM (eV)
  ---------------------------------------------------
  free  energy   TOTEN  =     -1263.46157094 eV

  energy  without entropy=    -1263.46157094  energy(sigma->0) =    -1263.46157094

  FREE ENERGIE OF THE ION-ELECTRON SYSTEM (eV)
  ---------------------------------------------------
  free  energy   TOTEN  =     -1248.91694575 eV

  energy  without entropy=    -1248.91694575  energy(sigma->0) =    -1248.91694575
```

With 0.0099 eV of work added back, they give 0.9708 J/m² against 0.9707, a change of +0.0001.

Once relaxed it has F outermost. The atom that moved most is Mg 96, by 1.80 Å. The atoms are numbered in the order of VASP's output. In the table x and y lie in the face and z is the height above the slab's middle, all in Å. The move is from the atom's place in the crystal, and a positive outward move is away from the middle. Neighbours are counted out to the bonds' cutoffs.

| Atom | x | y | z | Move | Outward | Neighbours in the crystal, as cut and relaxed |
| --- | --- | --- | --- | --- | --- | --- |
| F 1 | −5.936 | 4.702 | −5.984 | 0.463 | −0.131 | 3, 2, 2 |
| F 2 | −7.849 | 8.935 | −6.474 | 0.814 | +0.358 | 3, 1, 1 |
| F 3 | −12.624 | 4.702 | −5.984 | 0.463 | −0.131 | 3, 2, 2 |
| F 4 | −1.160 | 8.935 | −6.474 | 0.814 | +0.358 | 3, 1, 1 |
| F 5 | −8.848 | 6.120 | −5.742 | 0.170 | +0.004 | 2, 2, 2 |
| F 6 | −2.159 | 6.120 | −5.742 | 0.170 | +0.004 | 2, 2, 2 |
| F 7 | −4.365 | 1.842 | −5.769 | 0.361 | +0.031 | 2, 1, 1 |
| F 8 | −11.054 | 1.842 | −5.769 | 0.361 | +0.031 | 2, 1, 1 |
| F 9 | −4.171 | 7.936 | −4.868 | 0.075 | +0.007 | 3, 2, 2 |
| F 10 | −10.860 | 7.936 | −4.868 | 0.075 | +0.007 | 3, 2, 2 |
| F 11 | −8.976 | 3.570 | −4.901 | 0.191 | +0.040 | 3, 3, 3 |
| F 12 | −2.287 | 3.570 | −4.901 | 0.191 | +0.040 | 3, 3, 3 |
| F 13 | −4.497 | 5.270 | −3.768 | 0.248 | −0.134 | 2, 2, 2 |
| F 14 | −8.465 | 0.694 | −3.734 | 0.309 | −0.169 | 2, 2, 2 |
| F 15 | −11.186 | 5.270 | −3.768 | 0.248 | −0.134 | 2, 2, 2 |
| F 16 | −1.776 | 0.694 | −3.734 | 0.309 | −0.169 | 2, 2, 2 |
| F 17 | −6.455 | 3.321 | −3.901 | 0.412 | +0.083 | 2, 2, 3 |
| F 18 | −13.143 | 3.321 | −3.901 | 0.412 | +0.083 | 2, 2, 3 |
| F 19 | −6.940 | 6.916 | −4.132 | 0.600 | +0.314 | 2, 2, 3 |
| F 20 | −0.252 | 6.916 | −4.132 | 0.600 | +0.314 | 2, 2, 3 |
| F 21 | −5.248 | 0.561 | −3.004 | 0.120 | +0.003 | 2, 2, 2 |
| F 22 | −8.219 | 4.992 | −3.034 | 0.055 | +0.034 | 2, 2, 3 |
| F 23 | −11.937 | 0.561 | −3.004 | 0.120 | +0.003 | 2, 2, 2 |
| F 24 | −1.530 | 4.992 | −3.034 | 0.055 | +0.034 | 2, 2, 3 |
| F 25 | −9.401 | 7.269 | −2.945 | 0.080 | +0.004 | 3, 3, 3 |
| F 26 | −3.890 | 2.760 | −2.964 | 0.063 | +0.023 | 3, 3, 3 |
| F 27 | −2.712 | 7.269 | −2.945 | 0.080 | +0.004 | 3, 3, 3 |
| F 28 | −10.578 | 2.760 | −2.964 | 0.063 | +0.023 | 3, 3, 3 |
| F 29 | −6.440 | 5.976 | −1.321 | held |  | 3, 3, 3 |
| F 30 | −6.937 | 1.487 | −1.321 | held |  | 3, 3, 3 |
| F 31 | −13.129 | 5.976 | −1.321 | held |  | 3, 3, 3 |
| F 32 | −0.249 | 1.487 | −1.321 | held |  | 3, 3, 3 |
| F 33 | −3.845 | 5.967 | −1.118 | held |  | 3, 3, 3 |
| F 34 | −9.532 | 1.478 | −1.118 | held |  | 3, 3, 3 |
| F 35 | −10.533 | 5.967 | −1.118 | held |  | 3, 3, 3 |
| F 36 | −2.844 | 1.478 | −1.118 | held |  | 3, 3, 3 |
| F 37 | −5.413 | 3.550 | −1.079 | held |  | 2, 2, 2 |
| F 38 | −7.964 | 8.039 | −1.079 | held |  | 2, 2, 2 |
| F 39 | −12.101 | 3.550 | −1.079 | held |  | 2, 2, 2 |
| F 40 | −1.276 | 8.039 | −1.079 | held |  | 2, 2, 2 |
| F 41 | −4.886 | 8.577 | −0.713 | held |  | 3, 3, 3 |
| F 42 | −8.492 | 4.088 | −0.713 | held |  | 3, 3, 3 |
| F 43 | −11.574 | 8.577 | −0.713 | held |  | 3, 3, 3 |
| F 44 | −1.803 | 4.088 | −0.713 | held |  | 3, 3, 3 |
| F 45 | −4.886 | 1.636 | 0.713 | held |  | 3, 3, 3 |
| F 46 | −11.574 | 1.636 | 0.713 | held |  | 3, 3, 3 |
| F 47 | −8.492 | 6.125 | 0.713 | held |  | 3, 3, 3 |
| F 48 | −1.803 | 6.125 | 0.713 | held |  | 3, 3, 3 |
| F 49 | −5.413 | 6.663 | 1.079 | held |  | 2, 2, 2 |
| F 50 | −7.964 | 2.174 | 1.079 | held |  | 2, 2, 2 |
| F 51 | −12.101 | 6.663 | 1.079 | held |  | 2, 2, 2 |
| F 52 | −1.276 | 2.174 | 1.079 | held |  | 2, 2, 2 |
| F 53 | −2.844 | 8.736 | 1.118 | held |  | 3, 3, 3 |
| F 54 | −3.845 | 4.246 | 1.118 | held |  | 3, 3, 3 |
| F 55 | −9.532 | 8.736 | 1.118 | held |  | 3, 3, 3 |
| F 56 | −10.533 | 4.246 | 1.118 | held |  | 3, 3, 3 |
| F 57 | −6.937 | 8.726 | 1.321 | held |  | 3, 3, 3 |
| F 58 | −6.440 | 4.237 | 1.321 | held |  | 3, 3, 3 |
| F 59 | −0.249 | 8.726 | 1.321 | held |  | 3, 3, 3 |
| F 60 | −13.129 | 4.237 | 1.321 | held |  | 3, 3, 3 |
| F 61 | −3.890 | 7.453 | 2.964 | 0.063 | +0.023 | 3, 3, 3 |
| F 62 | −2.712 | 2.944 | 2.945 | 0.080 | +0.004 | 3, 3, 3 |
| F 63 | −10.578 | 7.453 | 2.964 | 0.063 | +0.023 | 3, 3, 3 |
| F 64 | −9.401 | 2.944 | 2.945 | 0.081 | +0.004 | 3, 3, 3 |
| F 65 | −5.248 | 0.674 | 3.004 | 0.120 | +0.003 | 2, 2, 2 |
| F 66 | −8.219 | 5.222 | 3.034 | 0.055 | +0.034 | 2, 2, 3 |
| F 67 | −11.937 | 0.674 | 3.004 | 0.120 | +0.003 | 2, 2, 2 |
| F 68 | −1.530 | 5.222 | 3.034 | 0.055 | +0.034 | 2, 2, 3 |
| F 69 | −6.940 | 3.297 | 4.132 | 0.600 | +0.314 | 2, 2, 3 |
| F 70 | −6.455 | 6.892 | 3.901 | 0.412 | +0.083 | 2, 2, 3 |
| F 71 | −0.252 | 3.297 | 4.132 | 0.600 | +0.314 | 2, 2, 3 |
| F 72 | −13.143 | 6.892 | 3.901 | 0.412 | +0.083 | 2, 2, 3 |
| F 73 | −1.776 | 0.540 | 3.734 | 0.309 | −0.169 | 2, 2, 2 |
| F 74 | −4.497 | 4.943 | 3.768 | 0.248 | −0.134 | 2, 2, 2 |
| F 75 | −8.465 | 0.540 | 3.734 | 0.309 | −0.169 | 2, 2, 2 |
| F 76 | −11.186 | 4.943 | 3.768 | 0.248 | −0.134 | 2, 2, 2 |
| F 77 | −4.171 | 2.278 | 4.868 | 0.075 | +0.007 | 3, 2, 2 |
| F 78 | −10.860 | 2.278 | 4.868 | 0.075 | +0.007 | 3, 2, 2 |
| F 79 | −2.287 | 6.643 | 4.901 | 0.191 | +0.040 | 3, 3, 3 |
| F 80 | −8.976 | 6.643 | 4.901 | 0.191 | +0.040 | 3, 3, 3 |
| F 81 | −2.159 | 4.094 | 5.742 | 0.170 | +0.004 | 2, 2, 2 |
| F 82 | −4.365 | 8.372 | 5.769 | 0.361 | +0.031 | 2, 1, 1 |
| F 83 | −8.848 | 4.094 | 5.742 | 0.170 | +0.004 | 2, 2, 2 |
| F 84 | −11.054 | 8.372 | 5.769 | 0.361 | +0.031 | 2, 1, 1 |
| F 85 | −7.849 | 1.278 | 6.474 | 0.814 | +0.358 | 3, 1, 1 |
| F 86 | −5.936 | 5.511 | 5.984 | 0.463 | −0.131 | 3, 2, 2 |
| F 87 | −1.160 | 1.278 | 6.474 | 0.814 | +0.358 | 3, 1, 1 |
| F 88 | −12.624 | 5.511 | 5.984 | 0.463 | −0.131 | 3, 2, 2 |
| Mg 89 | −7.522 | 5.024 | −4.970 | 1.803 | −1.465 | 6, 3, 6 |
| Mg 90 | −0.833 | 5.024 | −4.970 | 1.803 | −1.465 | 6, 3, 6 |
| Mg 91 | −5.232 | 5.107 | 0.000 | held |  | 6, 6, 6 |
| Mg 92 | −8.145 | 0.617 | 0.000 | held |  | 6, 6, 6 |
| Mg 93 | −11.921 | 5.107 | 0.000 | held |  | 6, 6, 6 |
| Mg 94 | −1.456 | 0.617 | 0.000 | held |  | 6, 6, 6 |
| Mg 95 | −0.833 | 5.189 | 4.970 | 1.803 | −1.465 | 6, 3, 6 |
| Mg 96 | −7.522 | 5.189 | 4.970 | 1.803 | −1.465 | 6, 3, 6 |
| Sc 97 | −8.503 | 6.176 | −1.423 | held |  | 7, 7, 7 |
| Sc 98 | −1.815 | 6.176 | −1.423 | held |  | 7, 7, 7 |
| Sc 99 | −4.874 | 1.687 | −1.423 | held |  | 7, 7, 7 |
| Sc 100 | −11.562 | 1.687 | −1.423 | held |  | 7, 7, 7 |
| Sc 101 | −4.874 | 8.526 | 1.423 | held |  | 7, 7, 7 |
| Sc 102 | −8.503 | 4.037 | 1.423 | held |  | 7, 7, 7 |
| Sc 103 | −11.562 | 8.526 | 1.423 | held |  | 7, 7, 7 |
| Sc 104 | −1.815 | 4.037 | 1.423 | held |  | 7, 7, 7 |
| In 105 | −4.519 | 3.586 | −4.956 | 0.149 | +0.045 | 7, 6, 6 |
| In 106 | −11.207 | 3.586 | −4.956 | 0.149 | +0.045 | 7, 6, 6 |
| In 107 | −8.815 | 8.070 | −5.050 | 0.171 | +0.139 | 7, 6, 6 |
| In 108 | −2.127 | 8.070 | −5.050 | 0.171 | +0.139 | 7, 6, 6 |
| In 109 | −2.127 | 2.143 | 5.050 | 0.171 | +0.139 | 7, 6, 6 |
| In 110 | −4.519 | 6.628 | 4.956 | 0.149 | +0.045 | 7, 6, 6 |
| In 111 | −8.815 | 2.143 | 5.050 | 0.171 | +0.139 | 7, 6, 6 |
| In 112 | −11.207 | 6.628 | 4.956 | 0.149 | +0.045 | 7, 6, 6 |
| Sm 113 | −5.043 | 7.278 | −2.902 | 0.123 | +0.114 | 8, 8, 8 |
| Sm 114 | −8.302 | 2.671 | −2.796 | 0.099 | +0.008 | 8, 8, 8 |
| Sm 115 | −11.732 | 7.278 | −2.902 | 0.123 | +0.114 | 8, 8, 8 |
| Sm 116 | −1.614 | 2.671 | −2.796 | 0.099 | +0.008 | 8, 8, 8 |
| Sm 117 | −5.043 | 2.936 | 2.902 | 0.123 | +0.114 | 8, 8, 8 |
| Sm 118 | −8.302 | 7.542 | 2.796 | 0.099 | +0.008 | 8, 8, 8 |
| Sm 119 | −11.732 | 2.936 | 2.902 | 0.123 | +0.114 | 8, 8, 8 |
| Sm 120 | −1.614 | 7.542 | 2.796 | 0.099 | +0.008 | 8, 8, 8 |

These are the cut slab's bonds that have an atom within 2 Å of the outermost ones, with the same pairs of atoms after relaxing.

| Bond | Count | Mean and range as cut (Å) | Relaxed (Å) |
| --- | --- | --- | --- |
| Mg–F | 12 | 2.017 (1.94 to 2.13) | 1.951 (1.89 to 2.06) |
| In–F | 48 | 2.135 (2.03 to 2.23) | 2.136 (1.93 to 2.39) |
| Sm–F | 8 | 2.346 (2.35) | 2.318 (2.25 to 2.39) |

The surface stress f is the face's pull on the crystal along it. VASP printed these stresses for the slab's lowest point and then for the crystal, where a negative one is tension. x and y are those of the coordinates above, in which the surface cell's edges are (0.000, 8.979) and (−13.377, 0.000) Å.

```
  Direction    XX          YY          ZZ          XY          YZ          ZX
  in kB      -4.38280    -0.80753    -4.76047     0.00000     0.23633     0.00000

  Direction    XX          YY          ZZ          XY          YZ          ZX
  in kB      -5.21863    -4.82727    -5.17067    -0.00579     0.10871     0.01611
```

With the slab's cell of 3402.8 Å³, and the 1546.0 Å³ that its atoms fill in the crystal, f = −0.01 (σ_slab V_slab − σ_crystal V_crystal)/2A in N/m. So f_xx = −0.01 × (−4.383 × 3402.8 − (−5.219) × 1546.0)/(2 × 120.11) = 0.28 N/m, and likewise f_yy = −0.20 and f_xy = 0.00. Its principal values are −0.20 and 0.28 N/m. A positive value means that the face would shrink, and each is the mean of the slab's two sides.

At point 1, one step from the lowest, the slab's stress was:

```
  Direction    XX          YY          ZZ          XY          YZ          ZX
  in kB     -13.60895   -11.07180   -18.19677     0.00000     1.33035     0.00000
```

That step changes a principal value by at most 1.45 N/m.

At the starting geometry the slab's stress and the crystal's on the finer mesh were:

```
  Direction    XX          YY          ZZ          XY          YZ          ZX
  in kB     -13.49667   -10.91637   -18.02744     0.00000     1.33344     0.00000

  Direction    XX          YY          ZZ          XY          YZ          ZX
  in kB      -5.38272    -4.88154    -5.20836    -0.00458     0.10867     0.01618
```

There f_xx, f_yy and f_xy are 1.59, 1.26 and 0.00 N/m on the usual mesh, and 1.57, 1.23 and 0.00 on the finer. The largest change of a principal value is 0.03 N/m.

The error bar of this face's principal stresses, in N/m, is 1.454 for the last step and 0.026 for the mesh, which combine as √(1.454² + 0.026²) = 1.454. It leaves out the thickness and the held atoms.

By Tersoff and Hamann's rule, an STM's current follows the density of the states between the Fermi level and the bias, at the tip. The tip is set to follow the density that those states have on average 2.5 Å above the outermost atom, or 8 times their largest near 5 Å if that is more. From VASP's partial densities the program returned:

| States | Window on the slab's zero (eV) | Levels in it | Density followed (e/Å³) | Lowest and highest tip (Å) | Corrugation (Å) |
| --- | --- | --- | --- | --- | --- |
| empty | 0.18 to 0.69 | 38 | 2.66e−05 | 1.55 and 3.02 | 1.47 |

The tip is kept between −2.0 and 5 Å. An image that rests on few levels depends on the k-mesh. A crystal with a gap would have to be doped, or be a thin film on a conductor, to be imaged.

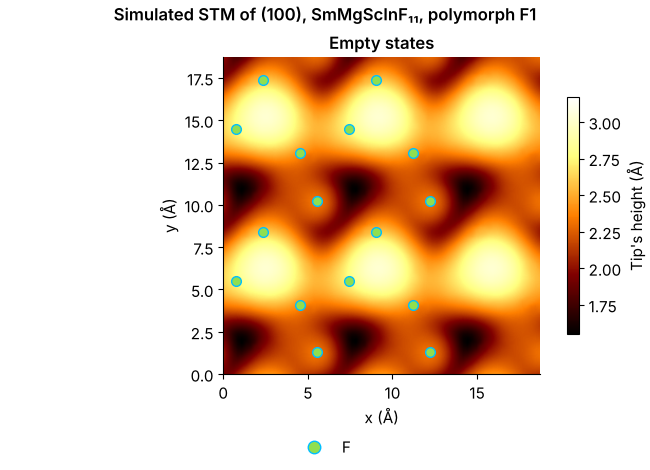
The (100) slab's upper side in a simulated constant-current STM, from its empty states within 0.5 eV of the gap. Heights are from the outermost atom, and the atoms within 1.2 Å of that are marked up to x = 13 Å.

### What the slabs give

| Face | DFT (J/m²) | PET-OMat (J/m²) | Ratio | 2γ in DFT (meV/Å²) |
| --- | --- | --- | --- | --- |
| (100) | 0.924 | 0.767 | 1.20 | 115.3 |

The errors of (100) in J/m² are 0.003 for further relaxation, 0.049 for the thickness and 0.000 for the mesh, which combine as √(0.003² + 0.049² + 0.000²) = 0.049. The error bars cover further relaxation, the thickness and the mesh. They don't cover the functional's own error.

The least work that parts the crystal along (100) is that of making two faces, 2γ = 1.847 J/m². A real crack takes more.

### Result

The one face calculated in r²SCAN+rVV10, (100), has 0.92 ± 0.05 J/m², with F outermost. Its cut breaks 12 Mg–F bonds and 8 In–F bonds in each surface cell. Making two such faces takes 2γ = 1.85 J/m², or 115 meV/Å². PET-OMat gives 0.77 for it. The error bars cover further relaxation, the thickness and the mesh. They don't cover the functional's own error. In PET-OMat the 13 faces run from 0.68 to 1.12 J/m².

By PET-OMat's energies the equilibrium crystal has the most area on (010) (21% of its area), (100) (17%) and (1 1 −1) (15%), with a mean of 0.82 J/m².

### Limits

The faces are clean, in vacuum and at 0 K, and have the crystal's own composition. A rearrangement that one shake missed, a reconstruction in a larger cell, another termination or adsorbed molecules could lower them. The shape lacks (11 3 3), which gave no usable slab and might take a share of it. The 4f shell of Sm is frozen in the core, without spin. In PET-OMat an atom moves over 2 Å on (4 0 −1), (1 1 −1), (201), (101), (3 1 −1), (1 0 −1), (111) and (001), which may be a reaction. DFT didn't check that, and the ranking depends on it. On the crystal as DFT relaxed it, the largest force was 0.44 eV/Å in PET-MAD and 0.29 in PET-OMat. PET-OMat's lowest face, (010), has no DFT value, so the lowest in DFT may not be the lowest.

## Dopants and hydrogen in polymorph F1 of SmMgScInF₁₁

### The set-up

A dopant is useful if it takes a site as an ion of another charge, and leaves its spare electron or hole in a band. For each of the crystal's ions, the ion of one charge more or less that is nearest to it in tabulated radius, from a list of common dopants, was tried where one was near enough. Hydrogen, which gets into most crystals, was put between the sites.

The supercell of 120 atoms, the settings of VASP's r²SCAN+rVV10, the formation energy and the crystal's chemical potentials are those of the native point defects. There the perfect cell's energy was −1243.2209 eV, and HSE06's band edges gave E_v = −2.667 eV and a gap of 7.82 eV.

### The dopants' chemical potentials

Each dopant is as rich as it can be without forming its pure element, or one of a few of its binaries with the crystal's elements. Unlike the crystal's own competing phases, these keep their calculated energies. Its other compounds weren't calculated, and any that form first would raise its formation energy, so these values favour dissolving it. The transition levels don't depend on that. A substitute was tried ionised and neutral, and with one more carrier if the neutral one kept its first, since two carriers together can be cheaper than one.

VASP's last line for each pure dopant is this, with the cell that it's for.

```
Zn2     1 F= -.17124987E+02 E0= -.17124525E+02  d E =-.922904E-03
Cd2     1 F= -.39438721E+02 E0= -.39436471E+02  d E =-.450003E-02
Zr2     1 F= -.45071006E+02 E0= -.45065775E+02  d E =-.104626E-01
Li1     1 F= -.23164474E+01 E0= -.23148490E+01  d E =-.319677E-02
O2      1 F= -.11352063E+02 E0= -.11352063E+02  d E =-.307837E-23  mag=     2.0000
H2      1 F= -.68199768E+01 E0= -.68199768E+01  d E =-.303716E-40
```

So for each atom they have −8.5623 eV for Zn, −19.7182 eV for Cd, −22.5329 eV for Zr, −2.3148 eV for Li, −5.6760 eV for O and −3.4100 eV for H.

For the binaries it printed these.

```
Zn2F4       1 F= -.44007214E+02 E0= -.44007214E+02  d E =-.699094E-46
Cd1F2       1 F= -.32878309E+02 E0= -.32878309E+02  d E =-.251808E-15
Zr4F16      1 F= -.21690929E+03 E0= -.21690929E+03  d E =-.135928E-27
Li1F1       1 F= -.11554531E+02 E0= -.11554531E+02  d E =-.857378E-76
Sm2O3       1 F= -.95132752E+02 E0= -.95132752E+02  d E =-.101558E-47
O1Mg1       1 F= -.15905813E+02 E0= -.15905813E+02  d E =-.845604E-21
Sc4O6       1 F= -.11761261E+03 E0= -.11761261E+03  d E =-.346371E-43
In4O6       1 F= -.14219530E+03 E0= -.14219530E+03  d E =-.277905E-33
Sm6H18      1 F= -.25534137E+03 E0= -.25534137E+03  d E =-.105637E-06
Sm1H2       1 F= -.38665604E+02 E0= -.38663512E+02  d E =-.418490E-02
Mg2H4       1 F= -.23366124E+02 E0= -.23366124E+02  d E =-.256012E-26
Sc2H6       1 F= -.47608222E+02 E0= -.47607365E+02  d E =-.171422E-02
Sc1H2       1 F= -.20234268E+02 E0= -.20233098E+02  d E =-.233978E-02
F2H2        1 F= -.19069991E+02 E0= -.19069991E+02  d E =-.144227E-22
```

A binary D_m X_n with a formation energy ΔH from the pure elements allows at most Δμ(D) = (ΔH − n Δμ(X))/m.

| Binary | ΔH (eV for its formula) | Most Δμ of the dopant, F-rich (eV) | Most Δμ of the dopant, F-poor (eV) |
|---|---|---|---|
| ZnF₂ | −7.73 | −7.79 | −0.40 |
| CdF₂ | −7.45 | −7.51 | −0.11 |
| ZrF₄ | −20.27 | −20.39 | −5.60 |
| LiF | −6.38 | −6.41 | −2.72 |
| Sm₂O₃ | −19.11 | 5.62 | −1.78 |
| MgO | −6.20 | 5.37 | −2.03 |
| Sc₂O₃ | −19.61 | 4.72 | −2.67 |
| In₂O₃ | −9.64 | 4.16 | −3.23 |
| SmH₃ | −2.83 | 5.05 | 1.35 |
| SmH₂ | −2.35 | 7.82 | 2.27 |
| MgH₂ | −0.84 | 5.37 | 1.67 |
| ScH₃ | −2.49 | 4.80 | 1.10 |
| ScH₂ | −2.33 | 7.28 | 1.73 |
| HF | −3.27 | −3.30 | 0.40 |

The lowest limit counts, and the pure element's is 0.

| Dopant | Δμ, F-rich (eV) | Δμ, F-poor (eV) |
|---|---|---|
| Zn | −7.79, by ZnF₂ | −0.40, by ZnF₂ |
| Cd | −7.51, by CdF₂ | −0.11, by CdF₂ |
| Zr | −20.39, by ZrF₄ | −5.60, by ZrF₄ |
| Li | −6.41, by LiF | −2.72, by LiF |
| O | 0.00, by O | −3.23, by In₂O₃ |
| H | −3.30, by HF | 0.00, by H |

### Choosing each dopant's site

Each was first relaxed on every distinct site, neutral, in the potential PET-OMat, which returned these energies in eV. A star marks a relaxation that hadn't ended. An element's distinct sites are numbered, and so are the voids between the atoms, the widest first.

| Dopant | Sites |
|---|---|
| Zn-on-Sc substitute | Sc1 −684.405 |
| Cd-on-Sm substitute | Sm1 −684.590 |
| Zr-on-Sc substitute | Sc1 −698.848 |
| Li-on-Mg substitute | Mg1 −693.973; Mg2 −694.511 |
| Zn-on-In substitute | In1 −693.439 |
| O-on-F substitute | F1 −696.293; F2 −696.987; F3 −696.441; F4 −696.909; F5 −696.144; F6 −696.822; F7 −696.191; F8 −696.817; F9 −696.764; F10 −696.390; F11 −696.259 |
| H interstitial | void 1 −697.425; void 2 −697.359; void 3 −697.361; void 4 −697.394*; void 5 −697.188*; void 6 −697.196; void 7 −697.266; void 8 −697.258 |

Together these 25 relaxations took 2 min of wall time on 60 CPU cores.

### The dopants, one by one

Each cell's orbitals, correction and error bar are found as for the native defects.

#### The Zn-on-Sc substitute, on site Sc1

##### Charge +1, with two parallel spins

VASP printed this energy after each step of the relaxation, in eV, and then these last iterations.

```
   1 F= -.12289658E+04 E0= -.12289575E+04  d E =-.165502E-01  mag=     2.0000
   1 F= -.12289775E+04 E0= -.12289697E+04  d E =-.122898E+04  mag=     2.0000
   2 F= -.12267482E+04 E0= -.12267432E+04  d E =-.122675E+04  mag=     2.0000
   3 F= -.12289498E+04 E0= -.12289424E+04  d E =-.122895E+04  mag=     2.0000
   4 F= -.12289808E+04 E0= -.12289732E+04  d E =-.122898E+04  mag=     2.0000
   5 F= -.12289343E+04 E0= -.12289274E+04  d E =-.122893E+04  mag=     2.0000
   6 F= -.12288050E+04 E0= -.12287991E+04  d E =-.122881E+04  mag=     2.0000
   7 F= -.12289456E+04 E0= -.12289390E+04  d E =-.122895E+04  mag=     2.0000
   8 F= -.12289706E+04 E0= -.12289636E+04  d E =-.122897E+04  mag=     2.0000
   9 F= -.12278783E+04 E0= -.12278718E+04  d E =-.122788E+04  mag=     2.0000
  10 F= -.12289425E+04 E0= -.12289348E+04  d E =-.122894E+04  mag=     2.0000
  11 F= -.12288789E+04 E0= -.12288713E+04  d E =-.122888E+04  mag=     2.0000
  12 F= -.12289536E+04 E0= -.12289457E+04  d E =-.122895E+04  mag=     2.0000
   1 F= -.12289553E+04 E0= -.12289475E+04  d E =-.156259E-01  mag=     2.0000
   1 F= -.12289864E+04 E0= -.12289788E+04  d E =-.152507E-01  mag=     2.0000

       N       E                     dE             d eps       ncg     rms          rms(c)
DAV:   1    -0.122898682431E+04   -0.12290E+04   -0.13132E-02  1288   0.175E-01    0.718E-01
DAV:   2    -0.122898660697E+04    0.21734E-03   -0.11645E-03  1008   0.132E-01    0.654E-01
DAV:   3    -0.122898638439E+04    0.22258E-03   -0.75754E-04  1008   0.773E-02
   1 F= -.12289864E+04 E0= -.12289788E+04  d E =-.152507E-01  mag=     2.0000

  free  energy   TOTEN  =     -1228.98638439 eV
  energy  without entropy=    -1228.97113372  energy(sigma->0) =    -1228.97875906
```

It started from the neutral state's atoms. In 15 steps F fell by 0.02 eV, E0 ended at −1228.9788 eV, and the largest force ended at 0.226 eV/Å. The cell's moment was held at 2.00 μB. The relaxation and the second sampling of k took 174 min of wall time on 16 CPU cores.

Its atoms are F 1 to 88, Mg 89 to 96, Sc 97 to 103, Zn 104, In 105 to 112 and Sm 113 to 120. These are the relaxed atoms nearest to the defect, and any others that moved far or hold much spin, with the moments that VASP found in their spheres.

| Atom | From the defect (Å) | Offset x, y, z (Å) | Moved (Å) | Moment (μB) |
|---|---|---|---|---|
| Zn104 (the defect's) | 0.00 | 0.00 0.00 0.00 | 0.12 | 0.18 |
| F63 | 1.89 | −0.03 −0.61 −1.78 | 0.08 | 0.13 |
| F59 | 1.90 | 1.13 0.08 1.53 | 0.34 | 0.28 |
| F58 | 2.00 | −0.13 −1.96 0.37 | 0.17 | 0.07 |
| F57 | 2.03 | −0.39 1.98 0.19 | 0.07 | 0.03 |
| F49 | 2.10 | 1.69 0.95 −0.82 | 0.14 | 0.06 |
| F65 | 2.19 | −2.17 −0.03 −0.32 | 0.04 | 0.03 |
| F46 | 2.44 | −1.26 −0.04 2.09 | 0.13 | 0.04 |
| F88 | 3.03 | 2.60 −1.47 −0.52 | 0.11 | 0.01 |
| Sc101 | 3.62 | −3.28 0.01 1.54 | 0.06 | 0.00 |
| Sm120 | 3.63 | 1.48 3.25 −0.65 | 0.03 | 0.00 |
| Mg94 | 3.65 | −0.68 −0.35 −3.57 | 0.02 | 0.00 |
| F61 | 3.70 | −1.96 1.02 −2.98 | 0.01 | 0.00 |
| Mg92 | 3.72 | −1.68 −3.22 0.81 | 0.05 | 0.00 |

VASP's levels round the last filled one were these, in eV.

```
 spin component 1
 k-point     1 :       0.2300   -0.2300    0.3330
  band No.  band energies     occupation
    452      -1.8537      1.00000
    453      -1.8395      1.00000
    454      -1.8315      1.00000
    455      -1.8185      1.00000
    456      -1.8031      1.00000
    457      -1.7884      1.00000
    458       4.7794      0.00000
    459       5.3242      0.00000
    460       5.3564      0.00000
    461       5.3666      0.00000
    462       5.4076      0.00000
    463       5.4350      0.00000
 spin component 2
 k-point     1 :       0.2300   -0.2300    0.3330
  band No.  band energies     occupation
    450      -1.7787      1.00000
    451      -1.7693      0.99998
    452      -1.7479      0.99456
    453      -1.7403      0.97797
    454      -1.7255      0.83245
    455      -1.7182      0.67223
    456      -1.7127      0.52281
    457      -1.4664      0.00000
    458       4.7885      0.00000
    459       5.3280      0.00000
    460       5.3610      0.00000
    461       5.3709      0.00000
```

The mean potential at the atoms differs from the perfect cell's so that +0.093 eV is added to each, and the perfect cell's highest filled level, −1.607 eV, is taken away. The shares are from VASP's projections on the atoms.

| Spin | Band | Level (eV) | Filling | Atoms spanned | Largest shares |
|---|---|---|---|---|---|
| up | 457 | −0.09 | 1.00 | 31.5 | F12 7%, F62 6%, F3 6% |
| up | 458 | 6.48 | 0.00 | 23.5 | In106 8%, In107 7%, In108 7% |
| down | 455 | −0.02 | 0.67 | 22.7 | F69 12%, F56 8%, F50 7% |
| down | 456 | −0.01 | 0.52 | 24.9 | F9 11%, F74 7%, F56 6% |
| down | 457 | 0.23 | 0.00 | 6.4 | F59 27%, Zn104 22%, F63 12% |

The orbital that holds the hole, or part of it, spans 22 atoms and lies near the valence band's edge, so the hole has gone to the band. From this start the defect doesn't localise that carrier, so this isn't counted as a charge state of its own. The carrier is taken as free, which leaves out any weaker binding.

##### Charge +1, another start

VASP printed this energy after each step of the relaxation, in eV, and then these last iterations.

```
   1 F= -.12287855E+04 E0= -.12287745E+04  d E =-.221772E-01
   1 F= -.12288029E+04 E0= -.12287917E+04  d E =-.122880E+04
   2 F= -.12251297E+04 E0= -.12251166E+04  d E =-.122513E+04
   3 F= -.12286963E+04 E0= -.12286851E+04  d E =-.122870E+04
   4 F= -.12286823E+04 E0= -.12286706E+04  d E =-.122868E+04
   5 F= -.12287674E+04 E0= -.12287564E+04  d E =-.122877E+04
   6 F= -.12287073E+04 E0= -.12286959E+04  d E =-.122871E+04
   7 F= -.12283226E+04 E0= -.12283112E+04  d E =-.122832E+04
   8 F= -.12268220E+04 E0= -.12268093E+04  d E =-.122682E+04
   9 F= -.12225756E+04 E0= -.12225627E+04  d E =-.122258E+04
  10 F= -.12264240E+04 E0= -.12264121E+04  d E =-.122642E+04
  11 F= -.12245919E+04 E0= -.12245822E+04  d E =-.122459E+04
  12 F= -.12220383E+04 E0= -.12220292E+04  d E =-.122204E+04
   1 F= -.12246269E+04 E0= -.12246166E+04  d E =-.207566E-01
   1 F= -.12288102E+04 E0= -.12287998E+04  d E =-.208925E-01

       N       E                     dE             d eps       ncg     rms          rms(c)
DAV:   1    -0.122881311003E+04   -0.12288E+04   -0.10847E-02   656   0.240E-01    0.155E+00
DAV:   2    -0.122881109677E+04    0.20133E-02   -0.15488E-03   504   0.207E-01    0.935E-01
DAV:   3    -0.122881022261E+04    0.87416E-03   -0.57477E-04   504   0.111E-01
   1 F= -.12288102E+04 E0= -.12287998E+04  d E =-.208925E-01

  free  energy   TOTEN  =     -1228.81022261 eV
  energy  without entropy=    -1228.78933009  energy(sigma->0) =    -1228.79977635
```

It started from the neutral state's atoms. In 15 steps F fell by 0.02 eV, E0 ended at −1228.7998 eV, and the largest force ended at 0.267 eV/Å. Its electrons are even in number, and this run had no unpaired spins. The relaxation and the second sampling of k took 288 min of wall time on 16 CPU cores.

Its atoms are F 1 to 88, Mg 89 to 96, Sc 97 to 103, Zn 104, In 105 to 112 and Sm 113 to 120. These are the relaxed atoms nearest to the defect, and any others that moved far.

| Atom | From the defect (Å) | Offset x, y, z (Å) | Moved (Å) |
|---|---|---|---|
| Zn104 (the defect's) | 0.00 | 0.00 0.00 0.00 | 0.11 |
| F63 | 1.89 | −0.04 −0.62 −1.79 | 0.09 |
| F59 | 1.90 | 1.12 0.09 1.52 | 0.35 |
| F58 | 2.01 | −0.12 −1.97 0.36 | 0.17 |
| F57 | 2.04 | −0.39 1.99 0.18 | 0.07 |
| F49 | 2.11 | 1.68 0.96 −0.84 | 0.16 |
| F65 | 2.19 | −2.17 −0.03 −0.31 | 0.05 |
| F46 | 2.45 | −1.28 −0.04 2.09 | 0.14 |
| F88 | 3.02 | 2.59 −1.47 −0.54 | 0.09 |
| Sc101 | 3.62 | −3.28 0.01 1.53 | 0.06 |
| Sm120 | 3.63 | 1.47 3.25 −0.66 | 0.04 |
| Mg94 | 3.65 | −0.69 −0.35 −3.57 | 0.02 |
| F61 | 3.70 | −1.96 1.03 −2.97 | 0.02 |
| Mg92 | 3.72 | −1.68 −3.22 0.81 | 0.05 |

VASP's levels round the last filled one were these, in eV.

```
 k-point     1 :       0.2300   -0.2300    0.3330
  band No.  band energies     occupation
    451      -1.8216      2.00000
    452      -1.7993      1.99756
    453      -1.7971      1.99597
    454      -1.7846      1.95402
    455      -1.7807      1.91362
    456      -1.7693      1.63713
    457      -1.7469      0.50171
    458       4.7539      0.00000
    459       5.3237      0.00000
    460       5.3558      0.00000
    461       5.3837      0.00000
    462       5.4217      0.00000
```

The mean potential at the atoms differs from the perfect cell's so that +0.096 eV is added to each, and the perfect cell's highest filled level, −1.607 eV, is taken away. The shares are from VASP's projections on the atoms.

| Band | Level (eV) | Filling | Atoms spanned | Largest shares |
|---|---|---|---|---|
| 456 | −0.07 | 0.82 | 28.6 | F56 8%, F47 7%, F9 7% |
| 457 | −0.04 | 0.25 | 13.8 | F59 16%, Zn104 15%, F63 9% |

The orbital that holds the hole, or part of it, spans 28.6 atoms and lies near the valence band's edge, so the hole has gone to the band. From this start the defect doesn't localise that carrier, so this isn't counted as a charge state of its own. The carrier is taken as free, which leaves out any weaker binding.

##### Charge 0

VASP printed this energy after each step of the relaxation, in eV, and then these last iterations.

```
   1 F= -.12296599E+04 E0= -.12296589E+04  d E =-.185769E-02  mag=     0.9996
   1 F= -.12304141E+04 E0= -.12304141E+04  d E =-.123041E+04  mag=     1.0000
   2 F= -.12305445E+04 E0= -.12305445E+04  d E =-.123054E+04  mag=     1.0000
   3 F= -.12306243E+04 E0= -.12306243E+04  d E =-.123062E+04  mag=     1.0000
   4 F= -.12306589E+04 E0= -.12306589E+04  d E =-.123066E+04  mag=     1.0000
   5 F= -.12306826E+04 E0= -.12306826E+04  d E =-.123068E+04  mag=     1.0000
   6 F= -.12306930E+04 E0= -.12306930E+04  d E =-.123069E+04  mag=     1.0000
   7 F= -.12306980E+04 E0= -.12306980E+04  d E =-.123070E+04  mag=     1.0000
   8 F= -.12303515E+04 E0= -.12303515E+04  d E =-.123035E+04  mag=     1.0000
   9 F= -.12306957E+04 E0= -.12306957E+04  d E =-.123070E+04  mag=     1.0000
  10 F= -.12306931E+04 E0= -.12306931E+04  d E =-.123069E+04  mag=     1.0000
  11 F= -.12304910E+04 E0= -.12304910E+04  d E =-.123049E+04  mag=     1.0000
  12 F= -.12306887E+04 E0= -.12306887E+04  d E =-.123069E+04  mag=     1.0000
  13 F= -.12306852E+04 E0= -.12306852E+04  d E =-.123069E+04  mag=     1.0000
   1 F= -.12306865E+04 E0= -.12306865E+04  d E =-.494430E-12  mag=     1.0000

       N       E                     dE             d eps       ncg     rms          rms(c)
DAV:   1    -0.123068645301E+04   -0.12307E+04   -0.53297E-05  1040   0.267E-02    0.232E-02
DAV:   2    -0.123068645519E+04   -0.21814E-05   -0.17702E-05   992   0.157E-02    0.202E-02
DAV:   3    -0.123068645664E+04   -0.14446E-05   -0.66677E-06   992   0.914E-03
   1 F= -.12306865E+04 E0= -.12306865E+04  d E =-.494430E-12  mag=     1.0000

  free  energy   TOTEN  =     -1230.68645664 eV
  energy  without entropy=    -1230.68645664  energy(sigma->0) =    -1230.68645664
```

It has 1 hole more than the nominal charges would give. It started from PET-OMat's structure, with the bonds round one or two ions bent to hold the extra charge, slightly shaken. In 15 steps F fell by 1.03 eV, E0 ended at −1230.6865 eV, and the largest force ended at 0.103 eV/Å. The cell's moment is 1.00 μB. The relaxation and the second sampling of k took 68 min of wall time on 16 CPU cores.

Its atoms are F 1 to 88, Mg 89 to 96, Sc 97 to 103, Zn 104, In 105 to 112 and Sm 113 to 120. These are the relaxed atoms nearest to the defect, and any others that moved far or hold much spin, with the moments that VASP found in their spheres.

| Atom | From the defect (Å) | Offset x, y, z (Å) | Moved (Å) | Moment (μB) |
|---|---|---|---|---|
| Zn104 (the defect's) | 0.00 | 0.00 0.00 0.00 | 0.11 | 0.17 |
| F63 | 1.89 | −0.04 −0.61 −1.79 | 0.09 | 0.12 |
| F59 | 1.90 | 1.14 0.10 1.52 | 0.35 | 0.27 |
| F58 | 2.00 | −0.11 −1.96 0.37 | 0.18 | 0.06 |
| F57 | 2.03 | −0.38 1.99 0.18 | 0.07 | 0.03 |
| F49 | 2.10 | 1.68 0.96 −0.84 | 0.16 | 0.06 |
| F65 | 2.18 | −2.16 −0.03 −0.30 | 0.06 | 0.00 |
| F46 | 2.44 | −1.27 −0.03 2.09 | 0.14 | 0.03 |
| F88 | 3.02 | 2.59 −1.46 −0.55 | 0.08 | 0.01 |
| Sc101 | 3.62 | −3.28 0.00 1.53 | 0.05 | 0.00 |
| Sm120 | 3.63 | 1.49 3.25 −0.66 | 0.03 | 0.00 |
| Mg94 | 3.65 | −0.68 −0.34 −3.57 | 0.02 | 0.00 |
| F61 | 3.69 | −1.94 1.03 −2.96 | 0.03 | 0.00 |
| Mg92 | 3.71 | −1.67 −3.21 0.81 | 0.06 | 0.00 |

VASP's levels round the last filled one were these, in eV.

```
 spin component 1
 k-point     1 :       0.2300   -0.2300    0.3330
  band No.  band energies     occupation
    452      -1.7367      1.00000
    453      -1.7158      1.00000
    454      -1.6998      1.00000
    455      -1.6914      1.00000
    456      -1.6733      1.00000
    457      -1.6597      1.00000
    458       4.7620      0.00000
    459       5.3113      0.00000
    460       5.3516      0.00000
    461       5.3688      0.00000
    462       5.4068      0.00000
    463       5.4282      0.00000
 spin component 2
 k-point     1 :       0.2300   -0.2300    0.3330
  band No.  band energies     occupation
    451      -1.7289      1.00000
    452      -1.7098      1.00000
    453      -1.6905      1.00000
    454      -1.6757      1.00000
    455      -1.6669      1.00000
    456      -1.6572      1.00000
    457      -1.4607      0.00000
    458       4.7648      0.00000
    459       5.3134      0.00000
    460       5.3534      0.00000
    461       5.3698      0.00000
    462       5.4075      0.00000
```

The mean potential at the atoms differs from the perfect cell's so that +0.064 eV is added to each, and the perfect cell's highest filled level, −1.607 eV, is taken away. The shares are from VASP's projections on the atoms.

| Spin | Band | Level (eV) | Filling | Atoms spanned | Largest shares |
|---|---|---|---|---|---|
| up | 457 | 0.01 | 1.00 | 11.4 | F9 17%, F69 16%, F74 10% |
| up | 458 | 6.43 | 0.00 | 23.3 | In106 9%, In107 8%, In105 8% |
| down | 456 | 0.01 | 1.00 | 11.9 | F9 17%, F69 15%, F74 11% |
| down | 457 | 0.21 | 0.00 | 6.6 | F59 26%, Zn104 22%, F63 12% |

E_defect − E_perfect = −1230.6865 − (−1243.2209) = 12.534 eV.

With the second sampling of k the same atoms gave this.

```
   1 F= -.12307124E+04 E0= -.12307124E+04  d E =-.385494E-11  mag=     1.0000
```

There the difference is −1230.7124 − (−1243.2461) = 12.534 eV. The error bar is √(0.001² + 0.018²), which is rounded to 0.02 eV.

Against the pure elements, with E_F = 0, E_f = 12.534 + (−11.084) − (−8.562) = 10.01 ± 0.02 eV. It becomes 10.01 + (−16.89) − (−7.79) = 0.92 eV when F-rich and 10.01 + (−5.79) − (−0.40) = 4.61 eV when F-poor.

##### Charge −1

VASP printed this energy after each step of the relaxation, in eV, and then these last iterations.

```
   1 F= -.12312945E+04 E0= -.12312945E+04  d E =-.407972E-17
   1 F= -.12311401E+04 E0= -.12311401E+04  d E =-.123114E+04
   2 F= -.12318759E+04 E0= -.12318759E+04  d E =-.123188E+04
   3 F= -.12318999E+04 E0= -.12318999E+04  d E =-.123190E+04
   4 F= -.12319260E+04 E0= -.12319260E+04  d E =-.123193E+04
   5 F= -.12319321E+04 E0= -.12319321E+04  d E =-.123193E+04
   6 F= -.12319379E+04 E0= -.12319379E+04  d E =-.123194E+04
   7 F= -.12319413E+04 E0= -.12319413E+04  d E =-.123194E+04
   8 F= -.12319432E+04 E0= -.12319432E+04  d E =-.123194E+04
   9 F= -.12319457E+04 E0= -.12319457E+04  d E =-.123195E+04
  10 F= -.12319480E+04 E0= -.12319480E+04  d E =-.123195E+04
  11 F= -.12319495E+04 E0= -.12319495E+04  d E =-.123195E+04
   1 F= -.12319508E+04 E0= -.12319508E+04  d E =-.598404E-33
   1 F= -.12318937E+04 E0= -.12318937E+04  d E =-.191452E-47
   1 F= -.12319520E+04 E0= -.12319520E+04  d E =-.411466E-51

       N       E                     dE             d eps       ncg     rms          rms(c)
...
DAV:  10    -0.123195710096E+04    0.16310E-02   -0.13709E-02  1392   0.307E-01    0.436E-01
DAV:  11    -0.123195464870E+04    0.24523E-02   -0.64221E-03  1440   0.304E-01    0.235E-01
DAV:  12    -0.123195290471E+04    0.17440E-02   -0.14355E-02  1192   0.451E-01    0.177E-01
DAV:  13    -0.123195229235E+04    0.61236E-03   -0.53520E-03  1528   0.329E-01    0.191E-01
DAV:  14    -0.123195200653E+04    0.28583E-03   -0.41199E-03  1288   0.171E-01    0.110E-01
DAV:  15    -0.123195199543E+04    0.11092E-04   -0.50314E-04   592   0.827E-02
   1 F= -.12319520E+04 E0= -.12319520E+04  d E =-.411466E-51

  free  energy   TOTEN  =     -1231.95199543 eV
  energy  without entropy=    -1231.95199543  energy(sigma->0) =    -1231.95199543
```

At this charge every ion could keep its nominal one. It started from the perfect crystal's positions, slightly shaken. In 15 steps F fell by 0.66 eV, E0 ended at −1231.9520 eV, and the largest force ended at 0.050 eV/Å. Its electrons are even in number, and this run had no unpaired spins. The relaxation and the second sampling of k took 43 min of wall time on 16 CPU cores.

Its atoms are F 1 to 88, Mg 89 to 96, Sc 97 to 103, Zn 104, In 105 to 112 and Sm 113 to 120. These are the relaxed atoms nearest to the defect, and any others that moved far.

| Atom | From the defect (Å) | Offset x, y, z (Å) | Moved (Å) |
|---|---|---|---|
| Zn104 (the defect's) | 0.00 | 0.00 0.00 0.00 | 0.08 |
| F59 | 1.94 | 1.23 −0.04 1.50 | 0.21 |
| F63 | 1.96 | 0.18 −0.80 −1.78 | 0.28 |
| F57 | 2.07 | −0.32 2.04 0.14 | 0.07 |
| F58 | 2.11 | −0.10 −2.07 0.39 | 0.15 |
| F65 | 2.14 | −2.11 −0.04 −0.34 | 0.06 |
| F49 | 2.23 | 1.80 0.99 −0.87 | 0.19 |
| F46 | 2.42 | −1.24 0.00 2.07 | 0.15 |
| F88 | 3.20 | 2.78 −1.50 −0.48 | 0.21 |
| Mg94 | 3.54 | −0.54 −0.36 −3.48 | 0.11 |
| Sc101 | 3.56 | −3.22 0.00 1.52 | 0.04 |
| F61 | 3.56 | −1.82 1.03 −2.88 | 0.12 |
| Sm114 | 3.65 | 0.55 −0.18 3.60 | 0.11 |
| Sm120 | 3.66 | 1.58 3.24 −0.63 | 0.06 |

VASP's levels round the last filled one were these, in eV.

```
 k-point     1 :       0.2300   -0.2300    0.3330
  band No.  band energies     occupation
    452      -1.6326      2.00000
    453      -1.5751      2.00000
    454      -1.4802      2.00000
    455      -1.3494      2.00000
    456      -1.2600      2.00000
    457      -0.9237      2.00000
    458       4.7402      0.00000
    459       5.2928      0.00000
    460       5.3306      0.00000
    461       5.3445      0.00000
    462       5.3845      0.00000
    463       5.3987      0.00000
```

The mean potential at the atoms differs from the perfect cell's so that +0.040 eV is added to each, and the perfect cell's highest filled level, −1.607 eV, is taken away. The shares are from VASP's projections on the atoms.

| Band | Level (eV) | Filling | Atoms spanned | Largest shares |
|---|---|---|---|---|
| 454 | 0.17 | 1.00 | 7.2 | F59 27%, Zn104 15%, F63 14% |
| 455 | 0.30 | 1.00 | 4.2 | F63 41%, F59 22%, Zn104 10% |
| 456 | 0.39 | 1.00 | 5.1 | Zn104 34%, F59 19%, F63 17% |
| 457 | 0.72 | 1.00 | 4 | Zn104 38%, F59 29%, F63 9% |
| 458 | 6.39 | 0.00 | 23.3 | In107 8%, In108 7%, In105 7% |

VASP's potentials at the atoms were these, in eV.

```
       1 -81.5944       2 -82.3178       3 -81.9992       4 -81.7154       5 -82.2396
       6 -81.8865       7 -81.4082       8 -82.0919       9 -81.3218      10 -81.9560
      11 -82.3580      12 -81.7260      13 -82.3660      14 -82.3501      15 -81.6902
      16 -81.7485      17 -82.5439      18 -81.6338      19 -81.7049      20 -82.4366
      21 -82.3165      22 -82.3374      23 -81.4638      24 -82.3573      25 -81.3925
      26 -81.6943      27 -81.6748      28 -82.0424      29 -82.1041      30 -81.3394
      31 -81.7459      32 -82.0246      33 -81.7215      34 -81.7393      35 -82.3694
      36 -82.4629      37 -81.6833      38 -82.3792      39 -82.4555      40 -81.7622
      41 -81.6977      42 -82.4678      43 -82.3462      44 -81.5489      45 -81.6986
      46 -81.7590      47 -81.8640      48 -81.6456      49 -81.6885      50 -81.9262
      51 -81.3624      52 -82.0904      53 -81.2510      54 -81.9889      55 -82.4008
      56 -81.6016      57 -81.8519      58 -81.7112      59 -80.9598      60 -81.7489
      61 -82.5135      62 -81.6858      63 -81.0921      64 -82.4626      65 -81.8807
      66 -82.3523      67 -81.5801      68 -82.3556      69 -81.3664      70 -81.7229
      71 -81.6991      72 -82.0073      73 -82.0952      74 -81.3749      75 -81.8071
      76 -82.0024      77 -81.7692      78 -81.7440      79 -82.4451      80 -82.4892
      81 -81.6293      82 -82.3263      83 -82.4534      84 -81.7650      85 -81.7183
      86 -82.4841      87 -82.3227      88 -81.5150      89 -41.1688      90 -41.1088
      91 -41.2047      92 -40.9139      93 -41.1662      94 -41.0594      95 -41.2303
      96 -41.0248      97 -53.6110      98 -53.6578      99 -53.6080     100 -53.6666
     101 -53.4658     102 -53.5745     103 -53.6747     104 -41.0598     105-104.3007
     106-104.2719     107-104.3233     108-104.2405     109-104.2965     110-104.2748
     111-104.2813     112-104.1133     113 -39.9072     114 -39.6295     115 -39.8774
     116 -39.7381     117 -39.8216     118 -39.8440     119 -39.8803     120 -39.6666
```

The point-charge model gives +0.227 eV for the images. Beyond 5.60 Å the 64 far atoms' potentials differ from the model's by +0.028 V, with a scatter of 0.048 V. So E_corr = 0.227 − (−1)(0.028) = +0.255 eV.

E_defect − E_perfect = −1231.9520 − (−1243.2209) = 11.269 eV.

With the second sampling of k the same atoms gave this.

```
   1 F= -.12319739E+04 E0= -.12319739E+04  d E =-.558592E-42
```

There the difference is −1231.9739 − (−1243.2461) = 11.272 eV. The error bar is √(0.003² + 0.048² + 0.001²), which is rounded to 0.05 eV.

Against the pure elements, with E_F = 0, E_f = 11.269 + (0.255) + (−11.084) − (−8.562) + (−1)(−2.667) = 11.67 ± 0.05 eV. It becomes 11.67 + (−16.89) − (−7.79) = 2.57 eV when F-rich and 11.67 + (−5.79) − (−0.40) = 6.27 eV when F-poor.

##### Its transition levels

Its lowest states cross where E_F = (11.67 − (10.01))/1 = 1.66 eV, from 0 to −1.

#### The Cd-on-Sm substitute, on site Sm1

##### Charge +1, with two parallel spins

VASP printed this energy after each step of the relaxation, in eV, and then these last iterations.

```
   1 F= -.12204226E+04 E0= -.12204153E+04  d E =-.144945E-01  mag=     2.0000
   1 F= -.12204485E+04 E0= -.12204412E+04  d E =-.122045E+04  mag=     2.0000
   2 F= -.12185613E+04 E0= -.12185558E+04  d E =-.121856E+04  mag=     2.0000
   3 F= -.12203539E+04 E0= -.12203469E+04  d E =-.122035E+04  mag=     2.0000
   4 F= -.12204435E+04 E0= -.12204364E+04  d E =-.122044E+04  mag=     2.0000
   5 F= -.12204177E+04 E0= -.12204108E+04  d E =-.122042E+04  mag=     2.0000
   6 F= -.12201401E+04 E0= -.12201341E+04  d E =-.122014E+04  mag=     2.0000
   7 F= -.12203708E+04 E0= -.12203643E+04  d E =-.122037E+04  mag=     2.0000
   8 F= -.12204352E+04 E0= -.12204284E+04  d E =-.122044E+04  mag=     2.0000
   9 F= -.12204249E+04 E0= -.12204182E+04  d E =-.122042E+04  mag=     2.0000
  10 F= -.12200986E+04 E0= -.12200922E+04  d E =-.122010E+04  mag=     2.0000
  11 F= -.12203724E+04 E0= -.12203657E+04  d E =-.122037E+04  mag=     2.0000
  12 F= -.12204444E+04 E0= -.12204376E+04  d E =-.122044E+04  mag=     2.0000
   1 F= -.12204464E+04 E0= -.12204397E+04  d E =-.134243E-01  mag=     2.0000

       N       E                     dE             d eps       ncg     rms          rms(c)
DAV:   1    -0.122044670915E+04   -0.12204E+04   -0.63696E-03  1008   0.298E-01    0.567E-01
DAV:   2    -0.122044659312E+04    0.11604E-03   -0.79584E-04  1008   0.677E-02    0.532E-01
DAV:   3    -0.122044643006E+04    0.16306E-03   -0.35883E-04  1008   0.664E-02
   1 F= -.12204464E+04 E0= -.12204397E+04  d E =-.134243E-01  mag=     2.0000

  free  energy   TOTEN  =     -1220.44643006 eV
  energy  without entropy=    -1220.43300579  energy(sigma->0) =    -1220.43971792
```

It started from the neutral state's atoms. In 14 steps F fell by 0.02 eV, E0 ended at −1220.4397 eV, and the largest force ended at 0.149 eV/Å. The cell's moment was held at 2.00 μB. The relaxation and the second sampling of k took 153 min of wall time on 16 CPU cores.

Its atoms are F 1 to 88, Mg 89 to 96, Sc 97 to 104, Cd 105, In 106 to 113 and Sm 114 to 120. These are the relaxed atoms nearest to the defect, and any others that moved far or hold much spin, with the moments that VASP found in their spheres.

| Atom | From the defect (Å) | Offset x, y, z (Å) | Moved (Å) | Moment (μB) |
|---|---|---|---|---|
| Cd105 (the defect's) | 0.00 | 0.00 0.00 0.00 | 0.09 | 0.10 |
| F16 | 2.14 | −0.90 −1.94 −0.15 | 0.19 | 0.22 |
| F48 | 2.16 | −0.57 0.40 −2.05 | 0.03 | 0.10 |
| F56 | 2.17 | −0.69 −0.12 2.06 | 0.19 | 0.22 |
| F55 | 2.22 | −0.09 2.21 0.19 | 0.12 | 0.10 |
| F47 | 2.35 | −2.19 0.83 0.17 | 0.11 | 0.12 |
| F20 | 2.37 | 1.75 −1.37 −0.82 | 0.03 | 0.03 |
| F61 | 2.47 | 1.98 1.23 −0.80 | 0.01 | 0.00 |
| F65 | 2.57 | 1.78 0.18 1.85 | 0.03 | 0.01 |
| Mg94 | 3.49 | 3.21 −0.17 −1.36 | 0.05 | 0.00 |
| F40 | 3.57 | 1.55 −2.96 1.26 | 0.09 | 0.03 |
| Sc104 | 3.66 | 1.62 3.22 −0.65 | 0.04 | 0.00 |
| Sc102 | 3.68 | 0.62 0.20 3.62 | 0.09 | −0.01 |
| In112 | 3.73 | −2.18 3.01 0.34 | 0.02 | 0.00 |

VASP's levels round the last filled one were these, in eV.

```
 spin component 1
 k-point     1 :       0.2300   -0.2300    0.3330
  band No.  band energies     occupation
    452      -1.8640      1.00000
    453      -1.8567      1.00000
    454      -1.8472      1.00000
    455      -1.8303      1.00000
    456      -1.8135      1.00000
    457      -1.8069      1.00000
    458       4.6235      0.00000
    459       5.2479      0.00000
    460       5.2934      0.00000
    461       5.3509      0.00000
    462       5.3894      0.00000
    463       5.4439      0.00000
 spin component 2
 k-point     1 :       0.2300   -0.2300    0.3330
  band No.  band energies     occupation
    450      -1.8097      1.00000
    451      -1.7917      1.00000
    452      -1.7789      0.99978
    453      -1.7602      0.98614
    454      -1.7471      0.89803
    455      -1.7367      0.70370
    456      -1.7260      0.41235
    457      -1.5720      0.00000
    458       4.6387      0.00000
    459       5.2616      0.00000
    460       5.3098      0.00000
    461       5.3622      0.00000
```

The mean potential at the atoms differs from the perfect cell's so that +0.094 eV is added to each, and the perfect cell's highest filled level, −1.607 eV, is taken away. The shares are from VASP's projections on the atoms.

| Spin | Band | Level (eV) | Filling | Atoms spanned | Largest shares |
|---|---|---|---|---|---|
| up | 457 | −0.11 | 1.00 | 33.9 | F19 6%, F75 6%, F81 6% |
| up | 458 | 6.33 | 0.00 | 22.3 | In108 11%, In106 9%, In112 7% |
| down | 455 | −0.04 | 0.70 | 30.7 | F34 7%, F63 6%, F53 6% |
| down | 456 | −0.02 | 0.41 | 15.8 | F47 17%, F7 15%, F69 5% |
| down | 457 | 0.13 | 0.00 | 8.3 | F16 21%, F56 19%, Cd105 13% |
| down | 458 | 6.34 | 0.00 | 22.6 | In108 11%, In106 9%, In112 7% |

The orbital that holds the hole, or part of it, spans 30.7 atoms and lies near the valence band's edge, so the hole has gone to the band. From this start the defect doesn't localise that carrier, so this isn't counted as a charge state of its own. The carrier is taken as free, which leaves out any weaker binding.

##### Charge +1, another start

VASP printed this energy after each step of the relaxation, in eV, and then these last iterations.

```
   1 F= -.12202812E+04 E0= -.12202689E+04  d E =-.246858E-01
   1 F= -.12203112E+04 E0= -.12202981E+04  d E =-.122031E+04
   2 F= -.12203218E+04 E0= -.12203086E+04  d E =-.122032E+04
   3 F= -.12203246E+04 E0= -.12203113E+04  d E =-.122032E+04
   4 F= -.12203255E+04 E0= -.12203122E+04  d E =-.122033E+04
   1 F= -.12203257E+04 E0= -.12203124E+04  d E =-.264871E-01

       N       E                     dE             d eps       ncg     rms          rms(c)
...
DAV:  11    -0.122032171720E+04    0.77890E-02   -0.93970E-03  1352   0.337E-01    0.989E-01
DAV:  12    -0.122032822643E+04   -0.65092E-02   -0.12188E-02   920   0.238E-01    0.129E+00
DAV:  13    -0.122032415700E+04    0.40694E-02   -0.45714E-03   672   0.147E-01    0.464E-01
DAV:  14    -0.122032529242E+04   -0.11354E-02   -0.17091E-03   672   0.104E-01    0.149E-01
DAV:  15    -0.122032592131E+04   -0.62889E-03   -0.92329E-04   552   0.858E-02    0.293E-01
DAV:  16    -0.122032569010E+04    0.23121E-03   -0.40156E-04   504   0.706E-02
   1 F= -.12203257E+04 E0= -.12203124E+04  d E =-.264871E-01

  free  energy   TOTEN  =     -1220.32569010 eV
  energy  without entropy=    -1220.29920300  energy(sigma->0) =    -1220.31244655
```

It started from the neutral state's atoms. In 6 steps F fell by 0.04 eV, E0 ended at −1220.3124 eV, and the largest force ended at 0.017 eV/Å. Its electrons are even in number, and this run had no unpaired spins. The relaxation and the second sampling of k took 67 min of wall time on 16 CPU cores.

Its atoms are F 1 to 88, Mg 89 to 96, Sc 97 to 104, Cd 105, In 106 to 113 and Sm 114 to 120. These are the relaxed atoms nearest to the defect, and any others that moved far.

| Atom | From the defect (Å) | Offset x, y, z (Å) | Moved (Å) |
|---|---|---|---|
| Cd105 (the defect's) | 0.00 | 0.00 0.00 0.00 | 0.09 |
| F16 | 2.15 | −0.89 −1.96 −0.10 | 0.14 |
| F48 | 2.19 | −0.58 0.44 −2.06 | 0.07 |
| F56 | 2.20 | −0.67 −0.12 2.09 | 0.15 |
| F55 | 2.24 | −0.07 2.23 0.21 | 0.14 |
| F47 | 2.34 | −2.17 0.85 0.21 | 0.06 |
| F20 | 2.37 | 1.75 −1.37 −0.83 | 0.03 |
| F61 | 2.49 | 1.99 1.24 −0.82 | 0.03 |
| F65 | 2.57 | 1.79 0.19 1.84 | 0.03 |
| Mg94 | 3.50 | 3.22 −0.16 −1.38 | 0.05 |
| F40 | 3.57 | 1.56 −2.96 1.26 | 0.10 |
| Sc102 | 3.67 | 0.63 0.20 3.61 | 0.08 |
| Sc104 | 3.67 | 1.63 3.22 −0.66 | 0.03 |
| In112 | 3.73 | −2.17 3.01 0.33 | 0.02 |

VASP's levels round the last filled one were these, in eV.

```
 k-point     1 :       0.2300   -0.2300    0.3330
  band No.  band energies     occupation
    451      -1.8309      1.99979
    452      -1.8234      1.99854
    453      -1.8139      1.98778
    454      -1.8070      1.95695
    455      -1.7963      1.79377
    456      -1.7886      1.52712
    457      -1.7737      0.73606
    458       4.6487      0.00000
    459       5.2639      0.00000
    460       5.3217      0.00000
    461       5.3635      0.00000
    462       5.4157      0.00000
```

The mean potential at the atoms differs from the perfect cell's so that +0.098 eV is added to each, and the perfect cell's highest filled level, −1.607 eV, is taken away. The shares are from VASP's projections on the atoms.

| Band | Level (eV) | Filling | Atoms spanned | Largest shares |
|---|---|---|---|---|
| 456 | −0.08 | 0.76 | 41 | F40 5%, F63 5%, F74 4% |
| 457 | −0.07 | 0.37 | 19.3 | F56 11%, F16 11%, F55 8% |
| 458 | 6.35 | 0.00 | 23 | In108 10%, In106 8%, In112 7% |

The orbital that holds the hole, or part of it, spans 41 atoms and lies near the valence band's edge, so the hole has gone to the band. From this start the defect doesn't localise that carrier, so this isn't counted as a charge state of its own. The carrier is taken as free, which leaves out any weaker binding.

##### Charge 0

VASP printed this energy after each step of the relaxation, in eV, and then these last iterations.

```
   1 F= -.12214036E+04 E0= -.12214004E+04  d E =-.638164E-02  mag=     0.9993
   1 F= -.12219012E+04 E0= -.12219006E+04  d E =-.122190E+04  mag=     1.0000
   2 F= -.12219637E+04 E0= -.12219636E+04  d E =-.122196E+04  mag=     1.0000
   3 F= -.12220311E+04 E0= -.12220311E+04  d E =-.122203E+04  mag=     1.0000
   4 F= -.12220480E+04 E0= -.12220480E+04  d E =-.122205E+04  mag=     1.0000
   5 F= -.12220905E+04 E0= -.12220905E+04  d E =-.122209E+04  mag=     1.0000
   6 F= -.12221024E+04 E0= -.12221024E+04  d E =-.122210E+04  mag=     1.0000
   7 F= -.12221397E+04 E0= -.12221397E+04  d E =-.122214E+04  mag=     1.0000
   8 F= -.12221387E+04 E0= -.12221387E+04  d E =-.122214E+04  mag=     1.0000
   9 F= -.12221409E+04 E0= -.12221409E+04  d E =-.122214E+04  mag=     1.0000
  10 F= -.12221564E+04 E0= -.12221563E+04  d E =-.122216E+04  mag=     1.0000
  11 F= -.12219063E+04 E0= -.12219063E+04  d E =-.122191E+04  mag=     1.0000
  12 F= -.12221586E+04 E0= -.12221586E+04  d E =-.122216E+04  mag=     1.0000
  13 F= -.12221583E+04 E0= -.12221583E+04  d E =-.122216E+04  mag=     1.0000
  14 F= -.12215022E+04 E0= -.12215022E+04  d E =-.122150E+04  mag=     1.0000
  15 F= -.12221504E+04 E0= -.12221504E+04  d E =-.122215E+04  mag=     1.0000
  16 F= -.12221431E+04 E0= -.12221431E+04  d E =-.122214E+04  mag=     1.0000
  17 F= -.12221037E+04 E0= -.12221037E+04  d E =-.122210E+04  mag=     1.0000
   1 F= -.12221437E+04 E0= -.12221437E+04  d E =-.120423E-04  mag=     1.0000

       N       E                     dE             d eps       ncg     rms          rms(c)
DAV:   1    -0.122214370238E+04   -0.12221E+04   -0.22133E-04  1040   0.506E-02    0.560E-02
DAV:   2    -0.122214370856E+04   -0.61770E-05   -0.81670E-05  1040   0.404E-02    0.502E-02
DAV:   3    -0.122214371220E+04   -0.36438E-05   -0.37847E-05  1040   0.199E-02
   1 F= -.12221437E+04 E0= -.12221437E+04  d E =-.120423E-04  mag=     1.0000

  free  energy   TOTEN  =     -1222.14371220 eV
  energy  without entropy=    -1222.14370016  energy(sigma->0) =    -1222.14370618
```

It has 1 hole more than the nominal charges would give. It started from PET-OMat's structure, with the bonds round one or two ions bent to hold the extra charge, slightly shaken. In 19 steps F fell by 0.74 eV, E0 ended at −1222.1437 eV, and the largest force ended at 0.287 eV/Å. The cell's moment is 1.00 μB. The relaxation and the second sampling of k took 115 min of wall time on 16 CPU cores.

Its atoms are F 1 to 88, Mg 89 to 96, Sc 97 to 104, Cd 105, In 106 to 113 and Sm 114 to 120. These are the relaxed atoms nearest to the defect, and any others that moved far or hold much spin, with the moments that VASP found in their spheres.

| Atom | From the defect (Å) | Offset x, y, z (Å) | Moved (Å) | Moment (μB) |
|---|---|---|---|---|
| Cd105 (the defect's) | 0.00 | 0.00 0.00 0.00 | 0.11 | 0.10 |
| F16 | 2.13 | −0.82 −1.96 −0.12 | 0.20 | 0.18 |
| F48 | 2.17 | −0.53 0.42 −2.06 | 0.06 | 0.07 |
| F56 | 2.19 | −0.66 −0.16 2.08 | 0.19 | 0.20 |
| F55 | 2.23 | −0.05 2.21 0.22 | 0.13 | 0.11 |
| F47 | 2.33 | −2.16 0.85 0.23 | 0.07 | 0.03 |
| F20 | 2.37 | 1.77 −1.36 −0.80 | 0.04 | 0.00 |
| F61 | 2.48 | 2.00 1.23 −0.80 | 0.02 | 0.00 |
| F65 | 2.59 | 1.79 0.17 1.86 | 0.03 | 0.01 |
| Mg94 | 3.51 | 3.23 −0.17 −1.36 | 0.05 | 0.00 |
| F40 | 3.61 | 1.58 −2.98 1.29 | 0.12 | 0.00 |
| Sc104 | 3.66 | 1.63 3.22 −0.63 | 0.04 | 0.00 |
| Sc102 | 3.69 | 0.63 0.19 3.63 | 0.08 | −0.01 |
| In112 | 3.73 | −2.17 3.01 0.34 | 0.02 | 0.00 |

VASP's levels round the last filled one were these, in eV.

```
 spin component 1
 k-point     1 :       0.2300   -0.2300    0.3330
  band No.  band energies     occupation
    452      -1.7596      1.00000
    453      -1.7519      1.00000
    454      -1.7390      1.00000
    455      -1.7267      1.00000
    456      -1.7189      1.00000
    457      -1.6964      1.00000
    458       4.6317      0.00000
    459       5.2526      0.00000
    460       5.3040      0.00000
    461       5.3634      0.00000
    462       5.4007      0.00000
    463       5.4301      0.00000
 spin component 2
 k-point     1 :       0.2300   -0.2300    0.3330
  band No.  band energies     occupation
    451      -1.7445      1.00000
    452      -1.7413      1.00000
    453      -1.7255      1.00000
    454      -1.7146      1.00000
    455      -1.6927      1.00000
    456      -1.6551      0.99989
    457      -1.5504      0.00011
    458       4.6406      0.00000
    459       5.2607      0.00000
    460       5.3136      0.00000
    461       5.3682      0.00000
    462       5.4045      0.00000
```

The mean potential at the atoms differs from the perfect cell's so that +0.065 eV is added to each, and the perfect cell's highest filled level, −1.607 eV, is taken away. The shares are from VASP's projections on the atoms.

| Spin | Band | Level (eV) | Filling | Atoms spanned | Largest shares |
|---|---|---|---|---|---|
| up | 457 | −0.02 | 1.00 | 8.4 | F69 28%, F50 15%, F51 9% |
| up | 458 | 6.30 | 0.00 | 22.2 | In108 12%, In106 8%, In109 6% |
| down | 456 | 0.02 | 1.00 | 7.9 | F47 23%, F7 23%, F69 10% |
| down | 457 | 0.12 | 0.00 | 9.4 | F56 19%, F16 18%, Cd105 13% |
| down | 458 | 6.31 | 0.00 | 22.5 | In108 12%, In106 8%, In109 6% |

E_defect − E_perfect = −1222.1437 − (−1243.2209) = 21.077 eV.

With the second sampling of k the same atoms gave this.

```
   1 F= -.12221703E+04 E0= -.12221703E+04  d E =-.396552E-04  mag=     1.0000
```

There the difference is −1222.1703 − (−1243.2461) = 21.076 eV. The error bar is √(0.001² + 0.021²), which is rounded to 0.02 eV.

Against the pure elements, with E_F = 0, E_f = 21.077 + (−29.495) − (−19.718) = 11.30 ± 0.02 eV. It becomes 11.30 + (−17.99) − (−7.51) = 0.82 eV when F-rich and 11.30 + (−6.89) − (−0.11) = 4.52 eV when F-poor.

##### Charge −1

VASP printed this energy after each step of the relaxation, in eV, and then these last iterations.

```
   1 F= -.12230958E+04 E0= -.12230958E+04  d E =-.643507E-22
   1 F= -.12232989E+04 E0= -.12232989E+04  d E =-.122330E+04
   2 F= -.12235839E+04 E0= -.12235839E+04  d E =-.122358E+04
   3 F= -.12235939E+04 E0= -.12235939E+04  d E =-.122359E+04
   4 F= -.12236040E+04 E0= -.12236040E+04  d E =-.122360E+04
   5 F= -.12236079E+04 E0= -.12236079E+04  d E =-.122361E+04
   6 F= -.12236098E+04 E0= -.12236098E+04  d E =-.122361E+04
   7 F= -.12236104E+04 E0= -.12236104E+04  d E =-.122361E+04
   8 F= -.12236108E+04 E0= -.12236108E+04  d E =-.122361E+04
   1 F= -.12236110E+04 E0= -.12236110E+04  d E =-.589079E-22

       N       E                     dE             d eps       ncg     rms          rms(c)
...
DAV:   2    -0.122362500581E+04    0.13403E-01   -0.15417E-01  1344   0.105E+00    0.614E-01
DAV:   3    -0.122361530836E+04    0.96974E-02   -0.10604E-02  1272   0.502E-01    0.361E-01
DAV:   4    -0.122361103930E+04    0.42691E-02   -0.26465E-02  1288   0.642E-01    0.157E-01
DAV:   5    -0.122361156142E+04   -0.52212E-03   -0.99042E-03  1208   0.222E-01    0.174E-01
DAV:   6    -0.122361099495E+04    0.56647E-03   -0.18456E-03   912   0.109E-01    0.729E-02
DAV:   7    -0.122361096975E+04    0.25198E-04   -0.19460E-03  1016   0.116E-01
   1 F= -.12236110E+04 E0= -.12236110E+04  d E =-.589079E-22

  free  energy   TOTEN  =     -1223.61096975 eV
  energy  without entropy=    -1223.61096975  energy(sigma->0) =    -1223.61096975
```

At this charge every ion could keep its nominal one. It started from the perfect crystal's positions, slightly shaken. In 10 steps F fell by 0.52 eV, E0 ended at −1223.6110 eV, and the largest force ended at 0.027 eV/Å. Its electrons are even in number, and this run had no unpaired spins. The relaxation and the second sampling of k took 31 min of wall time on 16 CPU cores.

Its atoms are F 1 to 88, Mg 89 to 96, Sc 97 to 104, Cd 105, In 106 to 113 and Sm 114 to 120. These are the relaxed atoms nearest to the defect, and any others that moved far.

| Atom | From the defect (Å) | Offset x, y, z (Å) | Moved (Å) |
|---|---|---|---|
| Cd105 (the defect's) | 0.00 | 0.00 0.00 0.00 | 0.07 |
| F16 | 2.19 | −0.86 −2.01 −0.03 | 0.14 |
| F48 | 2.23 | −0.59 0.46 −2.10 | 0.08 |
| F56 | 2.24 | −0.66 −0.04 2.14 | 0.06 |
| F55 | 2.29 | −0.09 2.29 0.10 | 0.03 |
| F47 | 2.35 | −2.18 0.86 0.22 | 0.05 |
| F20 | 2.38 | 1.76 −1.36 −0.85 | 0.02 |
| F61 | 2.52 | 2.02 1.26 −0.82 | 0.06 |
| F65 | 2.60 | 1.82 0.20 1.84 | 0.07 |
| Mg94 | 3.50 | 3.21 −0.16 −1.38 | 0.05 |
| F40 | 3.59 | 1.58 −2.98 1.25 | 0.13 |
| Sc102 | 3.65 | 0.60 0.21 3.60 | 0.08 |
| Sc104 | 3.67 | 1.59 3.23 −0.67 | 0.05 |
| In112 | 3.70 | −2.15 3.00 0.30 | 0.06 |

VASP's levels round the last filled one were these, in eV.

```
 k-point     1 :       0.2300   -0.2300    0.3330
  band No.  band energies     occupation
    452      -1.5960      2.00000
    453      -1.5664      2.00000
    454      -1.5544      2.00000
    455      -1.4613      2.00000
    456      -1.4374      2.00000
    457      -1.2917      2.00000
    458       4.7068      0.00000
    459       5.2805      0.00000
    460       5.3188      0.00000
    461       5.3433      0.00000
    462       5.3772      0.00000
    463       5.4074      0.00000
```

The mean potential at the atoms differs from the perfect cell's so that +0.043 eV is added to each, and the perfect cell's highest filled level, −1.607 eV, is taken away. The shares are from VASP's projections on the atoms.

| Band | Level (eV) | Filling | Atoms spanned | Largest shares |
|---|---|---|---|---|
| 455 | 0.19 | 1.00 | 4.5 | F48 34%, F16 29%, F47 12% |
| 456 | 0.21 | 1.00 | 6.5 | F48 24%, F16 22%, F47 17% |
| 457 | 0.36 | 1.00 | 5.9 | F16 28%, F56 25%, Cd105 14% |
| 458 | 6.36 | 0.00 | 24.8 | In108 8%, In106 8%, In109 7% |

VASP's potentials at the atoms were these, in eV.

```
       1 -81.7004       2 -82.3886       3 -81.7932       4 -81.6873       5 -82.3697
       6 -81.9349       7 -81.3313       8 -82.0218       9 -81.3754      10 -81.8286
      11 -82.2728      12 -81.7073      13 -82.5638      14 -82.5516      15 -81.7603
      16 -81.0245      17 -82.3152      18 -81.5566      19 -81.7688      20 -82.0550
      21 -82.3585      22 -82.3465      23 -81.7089      24 -82.2549      25 -81.3020
      26 -81.6000      27 -81.7426      28 -81.9964      29 -82.0454      30 -81.3385
      31 -81.9219      32 -82.0415      33 -81.6760      34 -81.6230      35 -82.4670
      36 -82.5516      37 -81.7522      38 -82.3314      39 -82.3938      40 -81.6132
      41 -81.8381      42 -82.5207      43 -82.2939      44 -81.7704      45 -81.7648
      46 -82.2146      47 -81.4137      48 -81.0404      49 -82.3433      50 -81.9397
      51 -81.3657      52 -82.0512      53 -81.3472      54 -81.8998      55 -81.8962
      56 -81.1716      57 -82.5580      58 -82.4738      59 -81.6834      60 -81.6244
      61 -82.0633      62 -81.7181      63 -81.6935      64 -82.3429      65 -81.9594
      66 -82.3768      67 -81.7060      68 -82.3135      69 -81.2325      70 -81.5864
      71 -81.7544      72 -81.9182      73 -82.0555      74 -81.3258      75 -81.9353
      76 -81.9082      77 -81.6600      78 -81.6305      79 -82.4589      80 -82.5235
      81 -81.7914      82 -82.2604      83 -82.4832      84 -81.7145      85 -81.8102
      86 -82.4984      87 -82.3107      88 -81.6908      89 -41.1902      90 -41.0768
      91 -41.1807      92 -41.0472      93 -41.0296      94 -40.9497      95 -41.1510
      96 -41.1533      97 -53.6943      98 -53.6407      99 -53.6723     100 -53.5061
     101 -53.5647     102 -53.4094     103 -53.6842     104 -53.4771     105 -43.6857
     106-104.1260     107-104.2896     108-104.1458     109-104.3012     110-104.2465
     111-104.2980     112-104.0729     113-104.2520     114 -39.8136     115 -39.8721
     116 -39.8256     117 -39.8966     118 -39.9066     119 -39.8024     120 -39.9027
```

The point-charge model gives +0.227 eV for the images. Beyond 5.60 Å the 62 far atoms' potentials differ from the model's by +0.030 V, with a scatter of 0.044 V. So E_corr = 0.227 − (−1)(0.030) = +0.257 eV.

E_defect − E_perfect = −1223.6110 − (−1243.2209) = 19.610 eV.

With the second sampling of k the same atoms gave this.

```
   1 F= -.12236342E+04 E0= -.12236342E+04  d E =-.109478E-32
```

There the difference is −1223.6342 − (−1243.2461) = 19.612 eV. The error bar is √(0.002² + 0.044² + 0.000²), which is rounded to 0.05 eV.

Against the pure elements, with E_F = 0, E_f = 19.610 + (0.257) + (−29.495) − (−19.718) + (−1)(−2.667) = 12.76 ± 0.05 eV. It becomes 12.76 + (−17.99) − (−7.51) = 2.28 eV when F-rich and 12.76 + (−6.89) − (−0.11) = 5.98 eV when F-poor.

##### Its transition levels

Its lowest states cross where E_F = (12.76 − (11.30))/1 = 1.46 eV, from 0 to −1.

#### The Zr-on-Sc substitute, on site Sc1

##### Charge +1

VASP printed this energy after each step of the relaxation, in eV, and then these last iterations.

```
   1 F= -.12563106E+04 E0= -.12563106E+04  d E =-.100816E-18
   1 F= -.12562665E+04 E0= -.12562665E+04  d E =-.125627E+04
   2 F= -.12567852E+04 E0= -.12567852E+04  d E =-.125679E+04
   3 F= -.12568449E+04 E0= -.12568449E+04  d E =-.125684E+04
   4 F= -.12568682E+04 E0= -.12568682E+04  d E =-.125687E+04
   5 F= -.12568751E+04 E0= -.12568751E+04  d E =-.125688E+04
   6 F= -.12568813E+04 E0= -.12568813E+04  d E =-.125688E+04
   7 F= -.12568857E+04 E0= -.12568857E+04  d E =-.125689E+04
   8 F= -.12568872E+04 E0= -.12568872E+04  d E =-.125689E+04
   1 F= -.12568877E+04 E0= -.12568877E+04  d E =-.686685E-22

       N       E                     dE             d eps       ncg     rms          rms(c)
...
DAV:   2    -0.125692373752E+04    0.55114E-01   -0.33221E-01  1216   0.166E+00    0.107E+00
DAV:   3    -0.125688915652E+04    0.34581E-01   -0.52785E-02  1104   0.924E-01    0.402E-01
DAV:   4    -0.125688785892E+04    0.12976E-02   -0.43660E-02  1160   0.547E-01    0.214E-01
DAV:   5    -0.125688795795E+04   -0.99036E-04   -0.64238E-03  1320   0.207E-01    0.163E-01
DAV:   6    -0.125688771127E+04    0.24669E-03   -0.42402E-03   904   0.179E-01    0.888E-02
DAV:   7    -0.125688770481E+04    0.64606E-05   -0.76473E-04   568   0.110E-01
   1 F= -.12568877E+04 E0= -.12568877E+04  d E =-.686685E-22

  free  energy   TOTEN  =     -1256.88770481 eV
  energy  without entropy=    -1256.88770481  energy(sigma->0) =    -1256.88770481
```

At this charge every ion could keep its nominal one. It started from the perfect crystal's positions, slightly shaken. In 10 steps F fell by 0.58 eV, E0 ended at −1256.8877 eV, and the largest force ended at 0.046 eV/Å. Its electrons are even in number, and this run had no unpaired spins. The relaxation and the second sampling of k took 42 min of wall time on 16 CPU cores.

Its atoms are F 1 to 88, Mg 89 to 96, Sc 97 to 103, Zr 104, In 105 to 112 and Sm 113 to 120. These are the relaxed atoms nearest to the defect, and any others that moved far.

| Atom | From the defect (Å) | Offset x, y, z (Å) | Moved (Å) |
|---|---|---|---|
| Zr104 (the defect's) | 0.00 | 0.00 0.00 0.00 | 0.07 |
| F59 | 1.98 | 1.25 −0.23 1.52 | 0.05 |
| F63 | 1.99 | 0.00 −0.52 −1.92 | 0.04 |
| F58 | 2.07 | −0.22 −2.05 0.19 | 0.02 |
| F57 | 2.07 | −0.42 2.02 0.18 | 0.05 |
| F49 | 2.08 | 1.61 1.05 −0.79 | 0.09 |
| F65 | 2.12 | −2.08 −0.01 −0.44 | 0.09 |
| F46 | 2.19 | −1.17 −0.01 1.85 | 0.07 |
| F88 | 2.72 | 2.28 −1.33 −0.66 | 0.30 |
| Sc101 | 3.66 | −3.36 0.02 1.47 | 0.04 |
| Sm114 | 3.78 | 0.51 −0.21 3.74 | 0.10 |
| Sm120 | 3.78 | 1.53 3.37 −0.76 | 0.10 |
| Mg92 | 3.78 | −1.73 −3.28 0.73 | 0.05 |
| F61 | 3.79 | −1.95 1.02 −3.08 | 0.02 |

VASP's levels round the last filled one were these, in eV.

```
 k-point     1 :       0.2300   -0.2300    0.3330
  band No.  band energies     occupation
    451      -1.5102      2.00000
    452      -1.4916      2.00000
    453      -1.4796      2.00000
    454      -1.4607      2.00000
    455      -1.4501      2.00000
    456      -1.4438      2.00000
    457       4.9343      0.00000
    458       4.9824      0.00000
    459       5.0889      0.00000
    460       5.4854      0.00000
    461       5.5178      0.00000
    462       5.5429      0.00000
```

The mean potential at the atoms differs from the perfect cell's so that −0.069 eV is added to each, and the perfect cell's highest filled level, −1.607 eV, is taken away. The shares are from VASP's projections on the atoms.

| Band | Level (eV) | Filling | Atoms spanned | Largest shares |
|---|---|---|---|---|
| 456 | 0.09 | 1.00 | 13 | F74 17%, F25 13%, F51 11% |
| 457 | 6.47 | 0.00 | 3.7 | Zr104 51%, In112 7%, In111 3% |

VASP's potentials at the atoms were these, in eV.

```
       1 -81.4709       2 -82.0929       3 -81.6169       4 -81.4060       5 -82.1320
       6 -81.7128       7 -81.0104       8 -81.7708       9 -81.1064      10 -81.6493
      11 -82.0879      12 -81.4815      13 -82.4346      14 -82.3349      15 -81.5179
      16 -81.4502      17 -82.2935      18 -81.6029      19 -81.6155      20 -82.2779
      21 -82.1215      22 -82.1622      23 -81.6453      24 -82.1434      25 -81.0241
      26 -81.3961      27 -81.5035      28 -81.7920      29 -81.7743      30 -81.0884
      31 -81.8053      32 -81.8286      33 -81.4421      34 -81.4458      35 -82.3022
      36 -82.3690      37 -81.5285      38 -82.0664      39 -82.2643      40 -81.5538
      41 -81.5560      42 -82.3653      43 -82.0944      44 -81.6469      45 -81.4530
      46 -82.6408      47 -81.7077      48 -81.4741      49 -83.0013      50 -81.6646
      51 -81.0682      52 -81.7493      53 -81.2096      54 -81.6097      55 -82.0746
      56 -81.5818      57 -83.0409      58 -83.1170      59 -82.5070      60 -81.4232
      61 -82.3770      62 -81.5909      63 -82.5724      64 -82.2256      65 -82.6811
      66 -82.0886      67 -81.5606      68 -82.1150      69 -81.0705      70 -81.3937
      71 -81.4607      72 -81.8561      73 -81.7401      74 -81.0174      75 -81.7411
      76 -81.8656      77 -81.4191      78 -81.4656      79 -82.2689      80 -82.3444
      81 -81.5395      82 -82.1330      83 -82.2649      84 -81.5165      85 -81.5612
      86 -82.3390      87 -82.1062      88 -81.8382      89 -40.8937      90 -40.8714
      91 -40.8545      92 -40.9792      93 -40.8307      94 -41.0138      95 -40.8117
      96 -40.9271      97 -53.4797      98 -53.4073      99 -53.4593     100 -53.4207
     101 -53.5545     102 -53.4626     103 -53.4075     104 -88.7926     105-103.9301
     106-103.9762     107-103.9212     108-104.0016     109-103.9249     110-103.9590
     111-103.9664     112-104.2074     113 -39.5387     114 -39.7848     115 -39.5745
     116 -39.7718     117 -39.6377     118 -39.6099     119 -39.5725     120 -39.7759
```

The point-charge model gives +0.227 eV for the images. Beyond 5.60 Å the 65 far atoms' potentials differ from the model's by −0.070 V, with a scatter of 0.051 V. So E_corr = 0.227 − (+1)(−0.070) = +0.297 eV.

E_defect − E_perfect = −1256.8877 − (−1243.2209) = −13.667 eV.

With the second sampling of k the same atoms gave this.

```
   1 F= -.12569134E+04 E0= -.12569134E+04  d E =-.160825E-21
```

There the difference is −1256.9134 − (−1243.2461) = −13.667 eV. The error bar is √(0.000² + 0.051² + 0.001²), which is rounded to 0.05 eV.

Against the pure elements, with E_F = 0, E_f = −13.667 + (0.297) + (−11.084) − (−22.533) + (+1)(−2.667) = −4.59 ± 0.05 eV. It becomes −4.59 + (−16.89) − (−20.39) = −1.08 eV when F-rich and −4.59 + (−5.79) − (−5.60) = −4.78 eV when F-poor.

##### Charge 0

VASP printed this energy after each step of the relaxation, in eV, and then these last iterations.

```
   1 F= -.12514995E+04 E0= -.12514985E+04  d E =-.208786E-02  mag=     0.9896
   1 F= -.12517774E+04 E0= -.12517772E+04  d E =-.125178E+04  mag=     0.9995
   2 F= -.12519052E+04 E0= -.12519044E+04  d E =-.125191E+04  mag=     0.9970
   3 F= -.12519218E+04 E0= -.12519215E+04  d E =-.125192E+04  mag=     0.9987
   4 F= -.12519545E+04 E0= -.12519545E+04  d E =-.125195E+04  mag=     0.9997
   5 F= -.12519646E+04 E0= -.12519646E+04  d E =-.125196E+04  mag=     0.9999
   6 F= -.12519934E+04 E0= -.12519934E+04  d E =-.125199E+04  mag=     0.9999
   7 F= -.12493664E+04 E0= -.12493632E+04  d E =-.124937E+04  mag=     1.0000
   8 F= -.12519466E+04 E0= -.12519465E+04  d E =-.125195E+04  mag=     1.0000
   9 F= -.12519953E+04 E0= -.12519953E+04  d E =-.125200E+04  mag=     1.0000
  10 F= -.12520010E+04 E0= -.12520010E+04  d E =-.125200E+04  mag=     1.0000
  11 F= -.12519823E+04 E0= -.12519823E+04  d E =-.125198E+04  mag=     1.0000
  12 F= -.12519340E+04 E0= -.12519340E+04  d E =-.125193E+04  mag=     1.0000
  13 F= -.12520087E+04 E0= -.12520087E+04  d E =-.125201E+04  mag=     1.0000
  14 F= -.12520522E+04 E0= -.12520522E+04  d E =-.125205E+04  mag=     1.0000
  15 F= -.12520651E+04 E0= -.12520651E+04  d E =-.125207E+04  mag=     1.0000
  16 F= -.12521478E+04 E0= -.12521478E+04  d E =-.125215E+04  mag=     1.0000
  17 F= -.12521436E+04 E0= -.12521436E+04  d E =-.125214E+04  mag=     1.0000
  18 F= -.12522419E+04 E0= -.12522419E+04  d E =-.125224E+04  mag=     1.0000
  19 F= -.12522964E+04 E0= -.12522964E+04  d E =-.125230E+04  mag=     1.0000
  20 F= -.12523244E+04 E0= -.12523244E+04  d E =-.125232E+04  mag=     1.0000
  21 F= -.12523317E+04 E0= -.12523317E+04  d E =-.125233E+04  mag=     1.0000
  22 F= -.12522855E+04 E0= -.12522855E+04  d E =-.125229E+04  mag=     1.0000
  23 F= -.12523349E+04 E0= -.12523349E+04  d E =-.125233E+04  mag=     1.0000
  24 F= -.12523378E+04 E0= -.12523378E+04  d E =-.125234E+04  mag=     1.0000
  25 F= -.12519784E+04 E0= -.12519784E+04  d E =-.125198E+04  mag=     1.0000
  26 F= -.12523203E+04 E0= -.12523203E+04  d E =-.125232E+04  mag=     1.0000
  27 F= -.12523285E+04 E0= -.12523285E+04  d E =-.125233E+04  mag=     1.0000
  28 F= -.12523189E+04 E0= -.12523189E+04  d E =-.125232E+04  mag=     1.0000
  29 F= -.12523474E+04 E0= -.12523474E+04  d E =-.125235E+04  mag=     1.0000
  30 F= -.12522956E+04 E0= -.12522956E+04  d E =-.125230E+04  mag=     1.0000
  31 F= -.12523573E+04 E0= -.12523573E+04  d E =-.125236E+04  mag=     1.0000
  32 F= -.12523559E+04 E0= -.12523559E+04  d E =-.125236E+04  mag=     1.0000
  33 F= -.12516977E+04 E0= -.12516977E+04  d E =-.125170E+04  mag=     1.0000
  34 F= -.12523377E+04 E0= -.12523377E+04  d E =-.125234E+04  mag=     1.0000
  35 F= -.12523359E+04 E0= -.12523359E+04  d E =-.125234E+04  mag=     1.0000
  36 F= -.12523379E+04 E0= -.12523379E+04  d E =-.125234E+04  mag=     1.0000
  37 F= -.12523568E+04 E0= -.12523568E+04  d E =-.125236E+04  mag=     1.0000
  38 F= -.12522871E+04 E0= -.12522871E+04  d E =-.125229E+04  mag=     1.0000
   1 F= -.12523573E+04 E0= -.12523573E+04  d E =-.434131E-16  mag=     1.0000

       N       E                     dE             d eps       ncg     rms          rms(c)
DAV:   1    -0.125235727332E+04   -0.12524E+04   -0.40248E-04  1040   0.813E-02    0.194E-02
DAV:   2    -0.125235728586E+04   -0.12542E-04   -0.14497E-04  1040   0.460E-02    0.132E-02
DAV:   3    -0.125235729001E+04   -0.41473E-05   -0.68785E-05  1040   0.308E-02
   1 F= -.12523573E+04 E0= -.12523573E+04  d E =-.434131E-16  mag=     1.0000

  free  energy   TOTEN  =     -1252.35729001 eV
  energy  without entropy=    -1252.35729001  energy(sigma->0) =    -1252.35729001
```

It has 1 electron more than the nominal charges would give. It started from PET-OMat's structure, with the bonds round one or two ions bent to hold the extra charge, slightly shaken. In 40 steps F fell by 0.86 eV, E0 ended at −1252.3573 eV, and the largest force ended at 0.155 eV/Å. The cell's moment is 1.00 μB. The relaxation and the second sampling of k took 221 min of wall time on 16 CPU cores.

Its atoms are F 1 to 88, Mg 89 to 96, Sc 97 to 103, Zr 104, In 105 to 112 and Sm 113 to 120. These are the relaxed atoms nearest to the defect, and any others that moved far or hold much spin, with the moments that VASP found in their spheres.

| Atom | From the defect (Å) | Offset x, y, z (Å) | Moved (Å) | Moment (μB) |
|---|---|---|---|---|
| Zr104 (the defect's) | 0.00 | 0.00 0.00 0.00 | 0.13 | 0.01 |
| F59 | 1.99 | 1.17 0.13 1.61 | 0.37 | 0.00 |
| F63 | 2.02 | −0.16 −0.68 −1.89 | 0.19 | 0.00 |
| F49 | 2.06 | 1.38 1.15 −1.01 | 0.41 | 0.01 |
| F58 | 2.09 | −0.35 −2.03 0.35 | 0.16 | 0.00 |
| F57 | 2.10 | −0.50 2.03 0.21 | 0.06 | 0.00 |
| F65 | 2.16 | −2.12 0.01 −0.40 | 0.09 | 0.00 |
| F88 | 2.24 | 1.84 −1.20 −0.40 | 0.74 | 0.02 |
| F46 | 2.25 | −1.24 −0.02 1.88 | 0.07 | 0.00 |
| Sc101 | 3.69 | −3.38 0.02 1.48 | 0.01 | 0.00 |
| Sm116 | 3.74 | 1.42 −3.39 −0.69 | 0.04 | 0.00 |
| F61 | 3.76 | −1.99 1.03 −3.02 | 0.01 | 0.00 |
| Mg94 | 3.77 | −0.76 −0.36 −3.68 | 0.08 | 0.00 |
| F45 | 3.78 | 2.04 2.86 1.41 | 0.09 | 0.00 |
| In112 | 3.90 | 3.77 0.30 −0.94 | 0.09 | 0.47 |

VASP's levels round the last filled one were these, in eV.

```
 spin component 1
 k-point     1 :       0.2300   -0.2300    0.3330
  band No.  band energies     occupation
    452      -1.4256      1.00000
    453      -1.4103      1.00000
    454      -1.3637      1.00000
    455      -1.1527      1.00000
    456      -1.0866      1.00000
    457       3.7691      1.00000
    458       5.0511      0.00000
    459       5.0940      0.00000
    460       5.4458      0.00000
    461       5.4808      0.00000
    462       5.5018      0.00000
    463       5.5259      0.00000
 spin component 2
 k-point     1 :       0.2300   -0.2300    0.3330
  band No.  band energies     occupation
    451      -1.4495      1.00000
    452      -1.4126      1.00000
    453      -1.3714      1.00000
    454      -1.3422      1.00000
    455      -1.0856      1.00000
    456      -1.0192      1.00000
    457       4.5028      0.00000
    458       5.0687      0.00000
    459       5.1727      0.00000
    460       5.4479      0.00000
    461       5.4818      0.00000
    462       5.5029      0.00000
```

The mean potential at the atoms differs from the perfect cell's so that −0.084 eV is added to each, and the perfect cell's highest filled level, −1.607 eV, is taken away. The shares are from VASP's projections on the atoms.

| Spin | Band | Level (eV) | Filling | Atoms spanned | Largest shares |
|---|---|---|---|---|---|
| up | 453 | 0.11 | 1.00 | 6.7 | F67 33%, F74 11%, F72 10% |
| up | 454 | 0.16 | 1.00 | 4.6 | F30 34%, F75 30%, F51 7% |
| up | 455 | 0.37 | 1.00 | 1.4 | F53 83%, F29 7%, F52 3% |
| up | 456 | 0.44 | 1.00 | 1.5 | F53 81%, F54 9%, F6 3% |
| up | 457 | 5.29 | 1.00 | 3 | In112 56%, F53 8%, F67 7% |
| up | 458 | 6.57 | 0.00 | 1.7 | Zr104 77%, F59 3% |
| down | 452 | 0.11 | 1.00 | 8.5 | F30 21%, F76 18%, F51 16% |
| down | 453 | 0.15 | 1.00 | 4.7 | F67 43%, F72 9%, F30 8% |
| down | 454 | 0.18 | 1.00 | 5.6 | F75 28%, F30 27%, F67 13% |
| down | 455 | 0.44 | 1.00 | 1.4 | F53 84%, F29 6% |
| down | 456 | 0.50 | 1.00 | 1.5 | F53 82%, F54 8%, F6 3% |
| down | 457 | 6.03 | 0.00 | 4.1 | In112 48%, F53 6%, F67 5% |

E_defect − E_perfect = −1252.3573 − (−1243.2209) = −9.136 eV.

With the second sampling of k the same atoms gave this.

```
   1 F= -.12523758E+04 E0= -.12523758E+04  d E =-.974906E-18  mag=     1.0000
```

There the difference is −1252.3757 − (−1243.2461) = −9.130 eV. The error bar is √(0.007² + 0.006²), which is rounded to 0.01 eV.

Against the pure elements, with E_F = 0, E_f = −9.136 + (−11.084) − (−22.533) = 2.31 ± 0.01 eV. It becomes 2.31 + (−16.89) − (−20.39) = 5.82 eV when F-rich and 2.31 + (−5.79) − (−5.60) = 2.12 eV when F-poor.

##### Charge −1

VASP printed this energy after each step of the relaxation, in eV, and then these last iterations.

```
   1 F= -.12476735E+04 E0= -.12476735E+04  d E =-.147065E-34
   1 F= -.12479564E+04 E0= -.12479564E+04  d E =-.124796E+04
   2 F= -.12482621E+04 E0= -.12482621E+04  d E =-.124826E+04
   3 F= -.12483772E+04 E0= -.12483772E+04  d E =-.124838E+04
   4 F= -.12484367E+04 E0= -.12484367E+04  d E =-.124844E+04
   5 F= -.12484877E+04 E0= -.12484877E+04  d E =-.124849E+04
   6 F= -.12484989E+04 E0= -.12484989E+04  d E =-.124850E+04
   7 F= -.12485667E+04 E0= -.12485667E+04  d E =-.124857E+04
   8 F= -.12485754E+04 E0= -.12485754E+04  d E =-.124858E+04
   9 F= -.12486055E+04 E0= -.12486055E+04  d E =-.124861E+04
  10 F= -.12485872E+04 E0= -.12485872E+04  d E =-.124859E+04
  11 F= -.12486434E+04 E0= -.12486434E+04  d E =-.124864E+04
  12 F= -.12486499E+04 E0= -.12486499E+04  d E =-.124865E+04
  13 F= -.12486072E+04 E0= -.12486072E+04  d E =-.124861E+04
  14 F= -.12486607E+04 E0= -.12486607E+04  d E =-.124866E+04
  15 F= -.12486732E+04 E0= -.12486732E+04  d E =-.124867E+04
  16 F= -.12486855E+04 E0= -.12486855E+04  d E =-.124869E+04
  17 F= -.12486723E+04 E0= -.12486723E+04  d E =-.124867E+04
  18 F= -.12487007E+04 E0= -.12487007E+04  d E =-.124870E+04
  19 F= -.12486538E+04 E0= -.12486538E+04  d E =-.124865E+04
  20 F= -.12487020E+04 E0= -.12487020E+04  d E =-.124870E+04
  21 F= -.12487105E+04 E0= -.12487105E+04  d E =-.124871E+04
  22 F= -.12486143E+04 E0= -.12486143E+04  d E =-.124861E+04
  23 F= -.12487063E+04 E0= -.12487063E+04  d E =-.124871E+04
  24 F= -.12487113E+04 E0= -.12487113E+04  d E =-.124871E+04
  25 F= -.12479085E+04 E0= -.12479085E+04  d E =-.124791E+04
  26 F= -.12487057E+04 E0= -.12487057E+04  d E =-.124871E+04
  27 F= -.12486813E+04 E0= -.12486813E+04  d E =-.124868E+04
  28 F= -.12487058E+04 E0= -.12487058E+04  d E =-.124871E+04
   1 F= -.12487064E+04 E0= -.12487064E+04  d E =-.121229E-48

       N       E                     dE             d eps       ncg     rms          rms(c)
DAV:   1    -0.124870639564E+04   -0.12487E+04   -0.82660E-06   512   0.693E-03    0.468E-03
DAV:   2    -0.124870639717E+04   -0.15314E-05   -0.31221E-06   496   0.752E-03    0.184E-03
DAV:   3    -0.124870639732E+04   -0.15326E-06   -0.14314E-06   496   0.332E-03
   1 F= -.12487064E+04 E0= -.12487064E+04  d E =-.121229E-48

  free  energy   TOTEN  =     -1248.70639732 eV
  energy  without entropy=    -1248.70639732  energy(sigma->0) =    -1248.70639732
```

It has 2 electrons more than the nominal charges would give. It started from the neutral state's atoms. In 30 steps F fell by 1.03 eV, E0 ended at −1248.7064 eV, and the largest force ended at 0.205 eV/Å. Its electrons are even in number, and this run had no unpaired spins. The relaxation and the second sampling of k took 61 min of wall time on 16 CPU cores.

Its atoms are F 1 to 88, Mg 89 to 96, Sc 97 to 103, Zr 104, In 105 to 112 and Sm 113 to 120. These are the relaxed atoms nearest to the defect, and any others that moved far.

| Atom | From the defect (Å) | Offset x, y, z (Å) | Moved (Å) |
|---|---|---|---|
| Zr104 (the defect's) | 0.00 | 0.00 0.00 0.00 | 0.12 |
| F59 | 2.00 | 1.14 0.22 1.63 | 0.52 |
| F63 | 2.04 | −0.23 −0.81 −1.86 | 0.32 |
| F49 | 2.05 | 1.27 1.18 −1.10 | 0.62 |
| F57 | 2.10 | −0.54 2.02 0.23 | 0.11 |
| F58 | 2.13 | −0.33 −2.04 0.49 | 0.27 |
| F88 | 2.14 | 1.76 −1.16 −0.39 | 0.87 |
| F65 | 2.16 | −2.13 −0.03 −0.35 | 0.06 |
| F46 | 2.30 | −1.24 −0.04 1.93 | 0.03 |
| F61 | 3.65 | −1.97 1.00 −2.90 | 0.10 |
| Sc101 | 3.68 | −3.36 −0.05 1.50 | 0.03 |
| Sm116 | 3.71 | 1.44 −3.36 −0.60 | 0.12 |
| F45 | 3.72 | 2.03 2.78 1.42 | 0.14 |
| Mg94 | 3.73 | −0.76 −0.37 −3.63 | 0.10 |
| In112 | 3.96 | 3.88 0.34 −0.69 | 0.32 |
| F53 | 3.97 | 3.68 −0.69 1.32 | 0.96 |
| F67 | 4.15 | 2.95 −0.32 −2.90 | 0.51 |
| F85 | 4.28 | −1.08 3.23 2.60 | 0.38 |
| F27 | 4.35 | 1.44 −2.15 3.49 | 0.31 |
| F41 | 4.47 | −1.06 −3.53 2.53 | 0.43 |
| F56 | 4.59 | −4.55 −0.58 0.01 | 0.33 |
| F37 | 4.69 | 2.14 −3.15 −2.73 | 0.32 |
| F55 | 4.78 | −3.98 1.96 −1.79 | 0.31 |
| F35 | 4.82 | −1.41 −1.57 4.34 | 0.36 |

VASP's levels round the last filled one were these, in eV.

```
 k-point     1 :       0.2300   -0.2300    0.3330
  band No.  band energies     occupation
    452      -1.0074      2.00000
    453      -0.9300      2.00000
    454      -0.8543      2.00000
    455      -0.7083      2.00000
    456      -0.3404      2.00000
    457       2.7846      2.00000
    458       4.9893      0.00000
    459       5.0468      0.00000
    460       5.3864      0.00000
    461       5.4071      0.00000
    462       5.4490      0.00000
    463       5.4592      0.00000
```

The mean potential at the atoms differs from the perfect cell's so that −0.099 eV is added to each, and the perfect cell's highest filled level, −1.607 eV, is taken away. The shares are from VASP's projections on the atoms.

| Band | Level (eV) | Filling | Atoms spanned | Largest shares |
|---|---|---|---|---|
| 452 | 0.50 | 1.00 | 2.7 | F75 57%, F30 20%, F81 6% |
| 453 | 0.58 | 1.00 | 1.3 | F67 86% |
| 454 | 0.65 | 1.00 | 1.4 | F67 86%, F72 4% |
| 455 | 0.80 | 1.00 | 1.4 | F53 85%, F52 3% |
| 456 | 1.17 | 1.00 | 1.3 | F53 88%, F54 4% |
| 457 | 4.29 | 1.00 | 2.5 | In112 62%, F53 12%, F67 6% |
| 458 | 6.50 | 0.00 | 18.1 | In108 16%, In106 8%, In107 8% |

VASP's potentials at the atoms were these, in eV.

```
       1 -81.6676       2 -81.9422       3 -81.8126       4 -81.5954       5 -82.1896
       6 -81.6904       7 -81.0785       8 -81.9891       9 -81.3176      10 -81.6763
      11 -82.1368      12 -81.6747      13 -82.3919      14 -82.3859      15 -81.4816
      16 -81.6891      17 -82.4185      18 -81.6305      19 -81.7020      20 -82.3534
      21 -82.1349      22 -82.1983      23 -81.7607      24 -82.3752      25 -81.1925
      26 -81.6253      27 -81.5151      28 -81.7923      29 -81.9111      30 -81.0311
      31 -81.8903      32 -81.8532      33 -81.6119      34 -81.6000      35 -82.3642
      36 -82.4813      37 -81.6381      38 -82.1099      39 -82.4746      40 -81.8036
      41 -81.5987      42 -82.5687      43 -82.1243      44 -81.6742      45 -81.4100
      46 -82.3116      47 -81.4831      48 -81.5508      49 -82.1938      50 -81.7522
      51 -81.0000      52 -81.8347      53 -79.5623      54 -81.6348      55 -82.1855
      56 -81.6364      57 -82.5957      58 -82.7952      59 -82.2599      60 -81.7289
      61 -82.2557      62 -81.6353      63 -82.2190      64 -82.3197      65 -82.6950
      66 -82.1401      67 -80.0190      68 -82.0634      69 -81.1070      70 -81.4493
      71 -81.4048      72 -81.2360      73 -81.7784      74 -81.1169      75 -80.5822
      76 -80.7527      77 -81.5163      78 -81.5354      79 -82.3232      80 -82.3932
      81 -81.5028      82 -82.2206      83 -82.3962      84 -81.5819      85 -81.5983
      86 -82.3883      87 -82.0273      88 -81.8526      89 -40.4011      90 -41.0179
      91 -40.5693      92 -41.1161      93 -40.7974      94 -41.0306      95 -40.9969
      96 -40.9887      97 -53.6997      98 -53.4886      99 -53.5106     100 -53.6386
     101 -53.5891     102 -53.4304     103 -53.5736     104 -88.5247     105-104.0840
     106-104.0887     107-104.0727     108-104.3196     109-104.0541     110-104.0645
     111-104.0049     112-102.0813     113 -39.8688     114 -39.8680     115 -39.6501
     116 -40.0060     117 -39.6874     118 -39.3081     119 -39.7039     120 -39.5515
```

In112, 4.0 Å away, lies 1.8 V from the far atoms' median. So the alignment leaves out F72.

The point-charge model gives +0.227 eV for the images. Beyond 5.60 Å the 64 remaining far atoms' potentials differ from the model's by −0.162 V, with a scatter of 0.196 V. So E_corr = 0.227 − (−1)(−0.162) = +0.064 eV.

E_defect − E_perfect = −1248.7064 − (−1243.2209) = −5.486 eV.

With the second sampling of k the same atoms gave this.

```
   1 F= -.12487252E+04 E0= -.12487252E+04  d E =-.147932E-46
```

There the difference is −1248.7252 − (−1243.2461) = −5.479 eV. The error bar is √(0.006² + 0.196² + 0.011²), which is rounded to 0.20 eV.

Against the pure elements, with E_F = 0, E_f = −5.486 + (0.064) + (−11.084) − (−22.533) + (−1)(−2.667) = 8.70 ± 0.20 eV. It becomes 8.70 + (−16.89) − (−20.39) = 12.20 eV when F-rich and 8.70 + (−5.79) − (−5.60) = 8.50 eV when F-poor.

##### Its transition levels

Its lowest states cross where E_F = (8.70 − (−4.59))/2 = 6.64 eV, from +1 to −1.

#### The Li-on-Mg substitute, on site Mg2

##### Charge +1, with two parallel spins

VASP printed this energy after each step of the relaxation, in eV, and then these last iterations.

```
   1 F= -.12338044E+04 E0= -.12337982E+04  d E =-.124104E-01  mag=     2.0000
   1 F= -.12338552E+04 E0= -.12338489E+04  d E =-.123386E+04  mag=     2.0000
   2 F= -.12308755E+04 E0= -.12308710E+04  d E =-.123088E+04  mag=     2.0000
   3 F= -.12337876E+04 E0= -.12337823E+04  d E =-.123379E+04  mag=     2.0000
   4 F= -.12338785E+04 E0= -.12338727E+04  d E =-.123388E+04  mag=     2.0000
   5 F= -.12338858E+04 E0= -.12338803E+04  d E =-.123389E+04  mag=     2.0000
   6 F= -.12337372E+04 E0= -.12337326E+04  d E =-.123374E+04  mag=     2.0000
   7 F= -.12338782E+04 E0= -.12338735E+04  d E =-.123388E+04  mag=     2.0000
   8 F= -.12338910E+04 E0= -.12338862E+04  d E =-.123389E+04  mag=     2.0000
   9 F= -.12320718E+04 E0= -.12320655E+04  d E =-.123207E+04  mag=     2.0000
  10 F= -.12337932E+04 E0= -.12337879E+04  d E =-.123379E+04  mag=     2.0000
  11 F= -.12329202E+04 E0= -.12329143E+04  d E =-.123292E+04  mag=     2.0000
  12 F= -.12337088E+04 E0= -.12337037E+04  d E =-.123371E+04  mag=     2.0000
   1 F= -.12338001E+04 E0= -.12337959E+04  d E =-.842398E-02  mag=     2.0000
   1 F= -.12338939E+04 E0= -.12338899E+04  d E =-.815967E-02  mag=     2.0000

       N       E                     dE             d eps       ncg     rms          rms(c)
DAV:   1    -0.123389574838E+04   -0.12339E+04   -0.24472E-02  1520   0.180E-01    0.127E+00
DAV:   2    -0.123389451151E+04    0.12369E-02   -0.17874E-03  1040   0.117E-01    0.110E+00
DAV:   3    -0.123389393300E+04    0.57851E-03   -0.10499E-03  1008   0.855E-02
   1 F= -.12338939E+04 E0= -.12338899E+04  d E =-.815967E-02  mag=     2.0000

  free  energy   TOTEN  =     -1233.89393300 eV
  energy  without entropy=    -1233.88577333  energy(sigma->0) =    -1233.88985316
```

It started from the neutral state's atoms. In 15 steps F fell by 0.09 eV, E0 ended at −1233.8899 eV, and the largest force ended at 0.132 eV/Å. The cell's moment was held at 2.00 μB. The relaxation and the second sampling of k took 174 min of wall time on 16 CPU cores.

Its atoms are Li 1, F 2 to 89, Mg 90 to 96, Sc 97 to 104, In 105 to 112 and Sm 113 to 120. These are the relaxed atoms nearest to the defect, and any others that moved far or hold much spin, with the moments that VASP found in their spheres.

| Atom | From the defect (Å) | Offset x, y, z (Å) | Moved (Å) | Moment (μB) |
|---|---|---|---|---|
| Li1 (the defect's) | 0.00 | 0.00 0.00 0.00 | 0.11 | 0.00 |
| F63 | 1.89 | −0.71 −0.40 −1.71 | 0.10 | 0.30 |
| F64 | 1.91 | 0.67 −0.40 1.75 | 0.13 | 0.34 |
| F81 | 1.94 | 1.30 1.32 −0.57 | 0.05 | 0.01 |
| F62 | 1.96 | −1.29 1.32 0.65 | 0.04 | 0.01 |
| F21 | 2.02 | −1.40 −1.30 0.67 | 0.12 | 0.17 |
| F80 | 2.03 | 1.45 −1.31 −0.56 | 0.10 | 0.12 |
| Sm118 | 3.46 | 3.17 0.07 −1.39 | 0.05 | 0.00 |
| Sm117 | 3.49 | −3.16 0.07 1.47 | 0.05 | 0.00 |
| F3 | 3.50 | 1.48 0.24 −3.17 | 0.02 | 0.01 |
| F66 | 3.57 | −1.47 0.23 3.24 | 0.04 | 0.01 |
| F88 | 3.58 | −0.46 3.36 −1.12 | 0.04 | 0.00 |
| F44 | 3.59 | −0.49 −3.38 −1.11 | 0.06 | 0.00 |
| F69 | 3.61 | 0.48 3.37 1.20 | 0.04 | 0.00 |

VASP's levels round the last filled one were these, in eV.

```
 spin component 1
 k-point     1 :       0.2300   -0.2300    0.3330
  band No.  band energies     occupation
    451      -1.8249      1.00000
    452      -1.8076      1.00000
    453      -1.7989      1.00000
    454      -1.7956      1.00000
    455      -1.7760      1.00000
    456      -1.7579      1.00000
    457       4.7680      0.00000
    458       5.2820      0.00000
    459       5.3313      0.00000
    460       5.3630      0.00000
    461       5.3763      0.00000
    462       5.4016      0.00000
 spin component 2
 k-point     1 :       0.2300   -0.2300    0.3330
  band No.  band energies     occupation
    449      -1.7760      1.00000
    450      -1.7396      0.99999
    451      -1.7354      0.99995
    452      -1.7234      0.99890
    453      -1.7112      0.98621
    454      -1.6930      0.82015
    455      -1.6679      0.19480
    456      -1.6146      0.00000
    457       4.7742      0.00000
    458       5.2835      0.00000
    459       5.3341      0.00000
    460       5.3695      0.00000
```

The mean potential at the atoms differs from the perfect cell's so that +0.087 eV is added to each, and the perfect cell's highest filled level, −1.607 eV, is taken away. The shares are from VASP's projections on the atoms.

| Spin | Band | Level (eV) | Filling | Atoms spanned | Largest shares |
|---|---|---|---|---|---|
| up | 456 | −0.06 | 1.00 | 30.5 | F31 8%, F82 7%, F76 6% |
| up | 457 | 6.46 | 0.00 | 23.4 | In105 7%, In112 7%, In111 7% |
| down | 454 | 0.00 | 0.82 | 14.7 | F70 18%, F51 12%, F48 6% |
| down | 455 | 0.03 | 0.19 | 15.2 | F63 18%, F64 12%, F80 6% |

The orbital that holds the hole, or part of it, spans 14.7 atoms and lies near the valence band's edge, so the hole has gone to the band. From this start the defect doesn't localise that carrier, so this isn't counted as a charge state of its own. The carrier is taken as free, which leaves out any weaker binding.

##### Charge +1, another start

VASP printed this energy after each step of the relaxation, in eV, and then these last iterations.

```
   1 F= -.12336050E+04 E0= -.12335923E+04  d E =-.253832E-01
   1 F= -.12336886E+04 E0= -.12336740E+04  d E =-.123369E+04
   2 F= -.12337112E+04 E0= -.12336972E+04  d E =-.123371E+04
   3 F= -.12337170E+04 E0= -.12337026E+04  d E =-.123372E+04
   4 F= -.12337200E+04 E0= -.12337063E+04  d E =-.123372E+04
   5 F= -.12337201E+04 E0= -.12337060E+04  d E =-.123372E+04
   1 F= -.12337205E+04 E0= -.12337067E+04  d E =-.274974E-01

       N       E                     dE             d eps       ncg     rms          rms(c)
...
DAV:  11    -0.123372142064E+04    0.76680E-02   -0.13064E-01  1128   0.394E-01    0.838E-01
DAV:  12    -0.123372064911E+04    0.77153E-03   -0.21598E-02   912   0.283E-01    0.386E-01
DAV:  13    -0.123372124581E+04   -0.59670E-03   -0.11058E-02  1056   0.204E-01    0.497E-01
DAV:  14    -0.123372037227E+04    0.87354E-03   -0.50306E-03   736   0.139E-01    0.296E-01
DAV:  15    -0.123372045495E+04   -0.82683E-04   -0.42193E-03   576   0.107E-01    0.232E-01
DAV:  16    -0.123372048747E+04   -0.32520E-04   -0.12184E-03   536   0.842E-02
   1 F= -.12337205E+04 E0= -.12337067E+04  d E =-.274974E-01

  free  energy   TOTEN  =     -1233.72048747 eV
  energy  without entropy=    -1233.69299010  energy(sigma->0) =    -1233.70673879
```

It started from the neutral state's atoms. In 7 steps F fell by 0.12 eV, E0 ended at −1233.7067 eV, and the largest force ended at 0.026 eV/Å. Its electrons are even in number, and this run had no unpaired spins. The relaxation and the second sampling of k took 37 min of wall time on 16 CPU cores.

Its atoms are Li 1, F 2 to 89, Mg 90 to 96, Sc 97 to 104, In 105 to 112 and Sm 113 to 120. These are the relaxed atoms nearest to the defect, and any others that moved far.

| Atom | From the defect (Å) | Offset x, y, z (Å) | Moved (Å) |
|---|---|---|---|
| Li1 (the defect's) | 0.00 | 0.00 0.00 0.00 | 0.03 |
| F63 | 1.91 | −0.70 −0.35 −1.74 | 0.11 |
| F64 | 1.92 | 0.70 −0.36 1.75 | 0.15 |
| F81 | 1.98 | 1.30 1.38 −0.59 | 0.03 |
| F62 | 1.99 | −1.29 1.38 0.61 | 0.04 |
| F21 | 2.04 | −1.49 −1.26 0.59 | 0.05 |
| F80 | 2.04 | 1.49 −1.26 −0.59 | 0.08 |
| Sm117 | 3.47 | −3.16 0.14 1.44 | 0.05 |
| Sm118 | 3.47 | 3.16 0.13 −1.43 | 0.05 |
| F3 | 3.54 | 1.49 0.31 −3.20 | 0.01 |
| F66 | 3.55 | −1.48 0.30 3.21 | 0.03 |
| F44 | 3.56 | −0.48 −3.34 −1.16 | 0.08 |
| F25 | 3.56 | 0.48 −3.34 1.16 | 0.07 |
| F88 | 3.65 | −0.47 3.43 −1.15 | 0.04 |

VASP's levels round the last filled one were these, in eV.

```
 k-point     1 :       0.2300   -0.2300    0.3330
  band No.  band energies     occupation
    450      -1.8388      1.99996
    451      -1.8181      1.99175
    452      -1.8142      1.98226
    453      -1.8084      1.95013
    454      -1.7972      1.75705
    455      -1.7917      1.56154
    456      -1.7763      0.75730
    457       4.7531      0.00000
    458       5.3260      0.00000
    459       5.3520      0.00000
    460       5.3605      0.00000
    461       5.4424      0.00000
```

The mean potential at the atoms differs from the perfect cell's so that +0.088 eV is added to each, and the perfect cell's highest filled level, −1.607 eV, is taken away. The shares are from VASP's projections on the atoms.

| Band | Level (eV) | Filling | Atoms spanned | Largest shares |
|---|---|---|---|---|
| 455 | −0.10 | 0.78 | 42.4 | F52 6%, F26 5%, F70 5% |
| 456 | −0.08 | 0.38 | 20.4 | F64 12%, F63 12%, F21 7% |

The orbital that holds the hole, or part of it, spans 42.4 atoms and lies near the valence band's edge, so the hole has gone to the band. From this start the defect doesn't localise that carrier, so this isn't counted as a charge state of its own. The carrier is taken as free, which leaves out any weaker binding.

##### Charge 0

VASP printed this energy after each step of the relaxation, in eV, and then these last iterations.

```
   1 F= -.12347215E+04 E0= -.12347166E+04  d E =-.980369E-02  mag=     1.0000
   1 F= -.12353658E+04 E0= -.12353612E+04  d E =-.123537E+04  mag=     1.0000
   2 F= -.12354119E+04 E0= -.12354077E+04  d E =-.123541E+04  mag=     1.0000
   3 F= -.12348182E+04 E0= -.12348157E+04  d E =-.123482E+04  mag=     1.0000
   4 F= -.12354031E+04 E0= -.12354002E+04  d E =-.123540E+04  mag=     1.0000
   5 F= -.12354574E+04 E0= -.12354550E+04  d E =-.123546E+04  mag=     1.0000
   6 F= -.12348123E+04 E0= -.12348120E+04  d E =-.123481E+04  mag=     1.0000
   7 F= -.12354863E+04 E0= -.12354856E+04  d E =-.123549E+04  mag=     0.9993
   8 F= -.12354702E+04 E0= -.12354700E+04  d E =-.123547E+04  mag=     0.9999
   9 F= -.12354249E+04 E0= -.12354248E+04  d E =-.123542E+04  mag=     1.0000
  10 F= -.12353641E+04 E0= -.12353639E+04  d E =-.123536E+04  mag=     1.0000
  11 F= -.12354677E+04 E0= -.12354675E+04  d E =-.123547E+04  mag=     1.0000
  12 F= -.12354817E+04 E0= -.12354811E+04  d E =-.123548E+04  mag=     0.9996
  13 F= -.12354294E+04 E0= -.12354286E+04  d E =-.123543E+04  mag=     0.9997
  14 F= -.12352077E+04 E0= -.12352065E+04  d E =-.123521E+04  mag=     0.9997
   1 F= -.12354328E+04 E0= -.12354318E+04  d E =-.201929E-02  mag=     0.9998
   1 F= -.12354895E+04 E0= -.12354882E+04  d E =-.267099E-02  mag=     0.9996

       N       E                     dE             d eps       ncg     rms          rms(c)
DAV:   1    -0.123548980183E+04   -0.12355E+04   -0.66222E-03  1096   0.163E-01    0.541E-01
DAV:   2    -0.123548960433E+04    0.19750E-03   -0.10982E-03  1024   0.137E-01    0.466E-01
DAV:   3    -0.123548954628E+04    0.58041E-04   -0.45761E-04  1008   0.678E-02
   1 F= -.12354895E+04 E0= -.12354882E+04  d E =-.267099E-02  mag=     0.9996

  free  energy   TOTEN  =     -1235.48954628 eV
  energy  without entropy=    -1235.48687529  energy(sigma->0) =    -1235.48821079
```

It has 1 hole more than the nominal charges would give. It started from PET-OMat's structure, with the bonds round one or two ions bent to hold the extra charge, slightly shaken. In 17 steps F fell by 0.77 eV, E0 ended at −1235.4882 eV, and the largest force ended at 0.314 eV/Å. The cell's moment is 1.00 μB. The relaxation and the second sampling of k took 209 min of wall time on 16 CPU cores.

Its atoms are Li 1, F 2 to 89, Mg 90 to 96, Sc 97 to 104, In 105 to 112 and Sm 113 to 120. These are the relaxed atoms nearest to the defect, and any others that moved far or hold much spin, with the moments that VASP found in their spheres.

| Atom | From the defect (Å) | Offset x, y, z (Å) | Moved (Å) | Moment (μB) |
|---|---|---|---|---|
| Li1 (the defect's) | 0.00 | 0.00 0.00 0.00 | 0.06 | 0.00 |
| F63 | 1.88 | −0.71 −0.37 −1.71 | 0.12 | 0.16 |
| F64 | 1.93 | 0.66 −0.39 1.77 | 0.17 | 0.26 |
| F81 | 1.97 | 1.31 1.37 −0.54 | 0.05 | 0.00 |
| F62 | 2.00 | −1.28 1.38 0.67 | 0.06 | 0.00 |
| F21 | 2.02 | −1.44 −1.25 0.68 | 0.12 | 0.11 |
| F80 | 2.04 | 1.51 −1.27 −0.52 | 0.05 | 0.06 |
| Sm118 | 3.47 | 3.18 0.13 −1.38 | 0.04 | 0.00 |
| Sm117 | 3.50 | −3.17 0.14 1.47 | 0.05 | 0.00 |
| F3 | 3.51 | 1.48 0.30 −3.17 | 0.01 | 0.00 |
| F66 | 3.56 | −1.48 0.27 3.23 | 0.05 | 0.01 |
| F44 | 3.57 | −0.48 −3.36 −1.11 | 0.08 | 0.00 |
| F25 | 3.60 | 0.47 −3.35 1.23 | 0.08 | 0.00 |
| F88 | 3.65 | −0.47 3.44 −1.12 | 0.06 | 0.00 |

VASP's levels round the last filled one were these, in eV.

```
 spin component 1
 k-point     1 :       0.2300   -0.2300    0.3330
  band No.  band energies     occupation
    451      -1.7409      1.00000
    452      -1.7158      1.00000
    453      -1.7050      1.00000
    454      -1.6869      1.00000
    455      -1.6705      1.00000
    456      -1.6485      0.99904
    457       4.7955      0.00000
    458       5.2897      0.00000
    459       5.3385      0.00000
    460       5.3830      0.00000
    461       5.4030      0.00000
    462       5.4200      0.00000
 spin component 2
 k-point     1 :       0.2300   -0.2300    0.3330
  band No.  band energies     occupation
    450      -1.7108      1.00000
    451      -1.6986      1.00000
    452      -1.6790      1.00000
    453      -1.6586      0.99993
    454      -1.6535      0.99973
    455      -1.6290      0.95720
    456      -1.5805      0.04411
    457       4.7978      0.00000
    458       5.2900      0.00000
    459       5.3389      0.00000
    460       5.3840      0.00000
    461       5.4073      0.00000
```

The mean potential at the atoms differs from the perfect cell's so that +0.056 eV is added to each, and the perfect cell's highest filled level, −1.607 eV, is taken away. The shares are from VASP's projections on the atoms.

| Spin | Band | Level (eV) | Filling | Atoms spanned | Largest shares |
|---|---|---|---|---|---|
| up | 456 | 0.01 | 1.00 | 8.3 | F70 22%, F8 19%, F48 14% |
| up | 457 | 6.46 | 0.00 | 23.6 | In105 8%, In108 8%, In107 7% |
| down | 455 | 0.03 | 0.96 | 9.7 | F8 23%, F48 15%, F70 14% |
| down | 456 | 0.08 | 0.04 | 7.5 | F64 28%, F63 17%, F21 11% |

E_defect − E_perfect = −1235.4882 − (−1243.2209) = 7.733 eV.

With the second sampling of k the same atoms gave this.

```
   1 F= -.12355150E+04 E0= -.12355138E+04  d E =-.240198E-02  mag=     1.0000
```

There the difference is −1235.5138 − (−1243.2461) = 7.732 eV. The error bar is √(0.000² + 0.006²), which is rounded to 0.01 eV.

Against the pure elements, with E_F = 0, E_f = 7.733 + (−4.028) − (−2.315) = 6.02 ± 0.01 eV. It becomes 6.02 + (−11.57) − (−6.41) = 0.86 eV when F-rich and 6.02 + (−4.17) − (−2.72) = 4.56 eV when F-poor.

##### Charge −1

VASP printed this energy after each step of the relaxation, in eV, and then these last iterations.

```
   1 F= -.12365558E+04 E0= -.12365558E+04  d E =-.136799E-11
   1 F= -.12363397E+04 E0= -.12363397E+04  d E =-.123634E+04
   2 F= -.12370592E+04 E0= -.12370592E+04  d E =-.123706E+04
   3 F= -.12370691E+04 E0= -.12370691E+04  d E =-.123707E+04
   4 F= -.12370821E+04 E0= -.12370821E+04  d E =-.123708E+04
   5 F= -.12370852E+04 E0= -.12370852E+04  d E =-.123709E+04
   6 F= -.12370835E+04 E0= -.12370835E+04  d E =-.123708E+04
   7 F= -.12370892E+04 E0= -.12370892E+04  d E =-.123709E+04
   8 F= -.12370901E+04 E0= -.12370901E+04  d E =-.123709E+04
   1 F= -.12370905E+04 E0= -.12370905E+04  d E =-.840285E-15

       N       E                     dE             d eps       ncg     rms          rms(c)
DAV:   1    -0.123713973179E+04   -0.12371E+04   -0.30447E+00  1120   0.433E+00    0.129E+00
DAV:   2    -0.123711115460E+04    0.28577E-01   -0.19158E-01  1272   0.121E+00    0.792E-01
DAV:   3    -0.123709132075E+04    0.19834E-01   -0.29219E-02  1128   0.693E-01    0.281E-01
DAV:   4    -0.123709070492E+04    0.61583E-03   -0.28999E-02  1208   0.438E-01    0.165E-01
DAV:   5    -0.123709071719E+04   -0.12265E-04   -0.39017E-03  1184   0.164E-01    0.128E-01
DAV:   6    -0.123709048530E+04    0.23189E-03   -0.21057E-03   856   0.123E-01
   1 F= -.12370905E+04 E0= -.12370905E+04  d E =-.840285E-15

  free  energy   TOTEN  =     -1237.09048530 eV
  energy  without entropy=    -1237.09048530  energy(sigma->0) =    -1237.09048530
```

At this charge every ion could keep its nominal one. It started from the perfect crystal's positions, slightly shaken. In 10 steps F fell by 0.53 eV, E0 ended at −1237.0905 eV, and the largest force ended at 0.024 eV/Å. Its electrons are even in number, and this run had no unpaired spins. The relaxation and the second sampling of k took 27 min of wall time on 16 CPU cores.

Its atoms are Li 1, F 2 to 89, Mg 90 to 96, Sc 97 to 104, In 105 to 112 and Sm 113 to 120. These are the relaxed atoms nearest to the defect, and any others that moved far.

| Atom | From the defect (Å) | Offset x, y, z (Å) | Moved (Å) |
|---|---|---|---|
| Li1 (the defect's) | 0.00 | 0.00 0.00 0.00 | 0.03 |
| F64 | 1.91 | 0.71 −0.25 1.75 | 0.10 |
| F63 | 1.91 | −0.71 −0.27 −1.75 | 0.10 |
| F81 | 2.03 | 1.29 1.44 −0.61 | 0.04 |
| F62 | 2.03 | −1.29 1.44 0.61 | 0.04 |
| F21 | 2.04 | −1.55 −1.21 0.57 | 0.07 |
| F80 | 2.05 | 1.55 −1.21 −0.55 | 0.08 |
| Sm117 | 3.47 | −3.16 0.19 1.43 | 0.06 |
| Sm118 | 3.47 | 3.16 0.19 −1.42 | 0.05 |
| F44 | 3.49 | −0.47 −3.26 −1.16 | 0.05 |
| F25 | 3.49 | 0.47 −3.26 1.17 | 0.04 |
| F3 | 3.56 | 1.49 0.37 −3.21 | 0.01 |
| F66 | 3.56 | −1.49 0.37 3.22 | 0.02 |
| Sc98 | 3.64 | −0.60 0.37 −3.57 | 0.08 |

VASP's levels round the last filled one were these, in eV.

```
 k-point     1 :       0.2300   -0.2300    0.3330
  band No.  band energies     occupation
    451      -1.7220      2.00000
    452      -1.7144      2.00000
    453      -1.7039      2.00000
    454      -1.6982      2.00000
    455      -1.4828      2.00000
    456      -1.4227      2.00000
    457       4.7463      0.00000
    458       5.3368      0.00000
    459       5.3532      0.00000
    460       5.3748      0.00000
    461       5.4415      0.00000
    462       5.4571      0.00000
```

The mean potential at the atoms differs from the perfect cell's so that +0.025 eV is added to each, and the perfect cell's highest filled level, −1.607 eV, is taken away. The shares are from VASP's projections on the atoms.

| Band | Level (eV) | Filling | Atoms spanned | Largest shares |
|---|---|---|---|---|
| 455 | 0.15 | 1.00 | 4.1 | F63 39%, F64 29%, F39 5% |
| 456 | 0.21 | 1.00 | 4.4 | F64 38%, F63 27%, F21 7% |
| 457 | 6.38 | 0.00 | 23.7 | In108 8%, In109 7%, In107 7% |

VASP's potentials at the atoms were these, in eV.

```
       1 -27.2325       2 -81.6624       3 -82.3073       4 -81.9085       5 -81.6484
       6 -82.3547       7 -81.9106       8 -81.3696       9 -82.0827      10 -81.3622
      11 -81.9380      12 -82.2833      13 -81.5553      14 -82.5067      15 -82.4698
      16 -81.6270      17 -81.5882      18 -82.3769      19 -81.7227      20 -81.7258
      21 -81.8035      22 -82.1952      23 -82.2956      24 -81.6470      25 -82.2457
      26 -81.3889      27 -81.7043      28 -81.6687      29 -82.0789      30 -82.0829
      31 -81.4084      32 -81.8981      33 -82.0946      34 -81.7339      35 -81.6197
      36 -82.3170      37 -82.3749      38 -81.6268      39 -82.3150      40 -82.4587
      41 -81.6355      42 -81.7170      43 -82.4635      44 -82.2525      45 -81.7318
      46 -81.7008      47 -82.1936      48 -81.7914      49 -81.6549      50 -82.3314
      51 -81.8209      52 -81.3719      53 -82.0862      54 -81.4168      55 -81.9009
      56 -82.2700      57 -81.6185      58 -82.4668      59 -82.3772      60 -81.5659
      61 -81.6575      62 -81.8344      63 -80.9881      64 -80.9765      65 -82.3153
      66 -82.2925      67 -82.2690      68 -81.6699      69 -82.2957      70 -81.3395
      71 -81.6312      72 -81.6006      73 -82.0822      74 -82.0651      75 -81.3688
      76 -81.9425      77 -82.0776      78 -81.7071      79 -81.6711      80 -81.8096
      81 -81.8463      82 -81.6756      83 -82.3544      84 -82.3745      85 -81.7121
      86 -81.6459      87 -82.5021      88 -82.3022      89 -81.7244      90 -41.2119
      91 -41.0519      92 -41.2128      93 -41.0407      94 -41.1936      95 -41.1841
      96 -41.0402      97 -53.6111      98 -53.3956      99 -53.4726     100 -53.4667
     101 -53.3894     102 -53.6059     103 -53.4636     104 -53.4529     105-104.2752
     106-104.2711     107-104.2706     108-104.2977     109-104.2898     110-104.2516
     111-104.2405     112-104.2766     113 -39.8208     114 -39.8292     115 -39.8560
     116 -39.8440     117 -39.6481     118 -39.6670     119 -39.8449     120 -39.8565
```

The point-charge model gives +0.227 eV for the images. Beyond 5.60 Å the 59 far atoms' potentials differ from the model's by +0.023 V, with a scatter of 0.036 V. So E_corr = 0.227 − (−1)(0.023) = +0.249 eV.

E_defect − E_perfect = −1237.0905 − (−1243.2209) = 6.130 eV.

With the second sampling of k the same atoms gave this.

```
   1 F= -.12371147E+04 E0= -.12371147E+04  d E =-.366557E-24
```

There the difference is −1237.1147 − (−1243.2461) = 6.131 eV. The error bar is √(0.001² + 0.036² + 0.002²), which is rounded to 0.04 eV.

Against the pure elements, with E_F = 0, E_f = 6.130 + (0.249) + (−4.028) − (−2.315) + (−1)(−2.667) = 7.33 ± 0.04 eV. It becomes 7.33 + (−11.57) − (−6.41) = 2.18 eV when F-rich and 7.33 + (−4.17) − (−2.72) = 5.88 eV when F-poor.

##### Its transition levels

Its lowest states cross where E_F = (7.33 − (6.02))/1 = 1.31 eV, from 0 to −1.

#### The Zn-on-In substitute, on site In1

##### Charge +1

VASP printed this energy after each step of the relaxation, in eV, and then these last iterations.

```
   1 F= -.12230662E+04 E0= -.12230525E+04  d E =-.272175E-01
   1 F= -.12230863E+04 E0= -.12230746E+04  d E =-.122309E+04
   2 F= -.12230952E+04 E0= -.12230838E+04  d E =-.122310E+04
   3 F= -.12230979E+04 E0= -.12230867E+04  d E =-.122310E+04
   4 F= -.12230989E+04 E0= -.12230873E+04  d E =-.122310E+04
   5 F= -.12230993E+04 E0= -.12230884E+04  d E =-.122310E+04
   1 F= -.12230995E+04 E0= -.12230882E+04  d E =-.226226E-01
   1 F= -.12230269E+04 E0= -.12230164E+04  d E =-.209601E-01
   1 F= -.12231002E+04 E0= -.12230893E+04  d E =-.217430E-01

       N       E                     dE             d eps       ncg     rms          rms(c)
DAV:   1    -0.122310397573E+04   -0.12231E+04   -0.35485E-02   696   0.191E-01    0.187E+00
DAV:   2    -0.122310092443E+04    0.30513E-02   -0.56926E-03   496   0.200E-01    0.108E+00
DAV:   3    -0.122310021828E+04    0.70615E-03   -0.32951E-03   504   0.107E-01
   1 F= -.12231002E+04 E0= -.12230893E+04  d E =-.217430E-01

  free  energy   TOTEN  =     -1223.10021828 eV
  energy  without entropy=    -1223.07847531  energy(sigma->0) =    -1223.08934680
```

It started from the neutral state's atoms. In 9 steps F fell by 0.03 eV, E0 ended at −1223.0893 eV, and the largest force ended at 0.050 eV/Å. Its electrons are even in number, and this run had no unpaired spins. The relaxation and the second sampling of k took 103 min of wall time on 16 CPU cores.

Its atoms are F 1 to 88, Mg 89 to 96, Sc 97 to 104, Zn 105, In 106 to 112 and Sm 113 to 120. These are the relaxed atoms nearest to the defect, and any others that moved far.

| Atom | From the defect (Å) | Offset x, y, z (Å) | Moved (Å) |
|---|---|---|---|
| Zn105 (the defect's) | 0.00 | 0.00 0.00 0.00 | 0.07 |
| F74 | 1.87 | −0.40 0.07 −1.82 | 0.21 |
| F4 | 1.88 | 0.43 0.04 1.82 | 0.18 |
| F33 | 1.97 | 1.13 −1.57 −0.36 | 0.10 |
| F73 | 2.17 | −1.38 −1.59 0.52 | 0.04 |
| F52 | 2.19 | −1.96 0.90 0.42 | 0.07 |
| F54 | 2.22 | 0.06 2.22 −0.12 | 0.06 |
| F82 | 2.28 | 2.13 0.80 −0.19 | 0.08 |
| Mg91 | 3.44 | −1.67 2.97 0.47 | 0.07 |
| In110 | 3.53 | −3.33 −0.69 0.92 | 0.05 |
| F56 | 3.57 | 2.51 −0.38 −2.51 | 0.02 |
| Sm119 | 3.81 | 2.23 3.08 −0.29 | 0.04 |
| F25 | 3.87 | −1.41 2.72 2.37 | 0.02 |
| F18 | 3.90 | 3.71 −0.85 0.85 | 0.12 |

VASP's levels round the last filled one were these, in eV.

```
 k-point     1 :       0.2300   -0.2300    0.3330
  band No.  band energies     occupation
    450      -1.8738      1.99950
    451      -1.8646      1.99536
    452      -1.8629      1.99332
    453      -1.8588      1.98456
    454      -1.8447      1.84447
    455      -1.8379      1.65317
    456      -1.8157      0.52962
    457       4.7331      0.00000
    458       5.2339      0.00000
    459       5.2675      0.00000
    460       5.3438      0.00000
    461       5.3544      0.00000
```

The mean potential at the atoms differs from the perfect cell's so that +0.165 eV is added to each, and the perfect cell's highest filled level, −1.607 eV, is taken away. The shares are from VASP's projections on the atoms.

| Band | Level (eV) | Filling | Atoms spanned | Largest shares |
|---|---|---|---|---|
| 455 | −0.07 | 0.83 | 30.2 | F7 9%, F9 7%, F73 6% |
| 456 | −0.04 | 0.26 | 13.5 | Zn105 17%, F74 13%, F4 10% |

The orbital that holds the hole, or part of it, spans 30.2 atoms and lies near the valence band's edge, so the hole has gone to the band. From this start the defect doesn't localise that carrier, so this isn't counted as a charge state of its own. The carrier is taken as free, which leaves out any weaker binding.

##### Charge 0

VASP printed this energy after each step of the relaxation, in eV, and then these last iterations.

```
   1 F= -.12237742E+04 E0= -.12237737E+04  d E =-.112838E-02  mag=     0.9981
   1 F= -.12247095E+04 E0= -.12247095E+04  d E =-.122471E+04  mag=     1.0000
   2 F= -.12249144E+04 E0= -.12249144E+04  d E =-.122491E+04  mag=     1.0000
   3 F= -.12249872E+04 E0= -.12249872E+04  d E =-.122499E+04  mag=     1.0000
   4 F= -.12250111E+04 E0= -.12250111E+04  d E =-.122501E+04  mag=     1.0000
   5 F= -.12249420E+04 E0= -.12249420E+04  d E =-.122494E+04  mag=     1.0000
   6 F= -.12250251E+04 E0= -.12250251E+04  d E =-.122503E+04  mag=     1.0000
   7 F= -.12250284E+04 E0= -.12250284E+04  d E =-.122503E+04  mag=     1.0000
   8 F= -.12249999E+04 E0= -.12249999E+04  d E =-.122500E+04  mag=     1.0000
   9 F= -.12250296E+04 E0= -.12250296E+04  d E =-.122503E+04  mag=     1.0000
  10 F= -.12250310E+04 E0= -.12250310E+04  d E =-.122503E+04  mag=     1.0000
  11 F= -.12249091E+04 E0= -.12249091E+04  d E =-.122491E+04  mag=     1.0000
  12 F= -.12250297E+04 E0= -.12250297E+04  d E =-.122503E+04  mag=     1.0000
  13 F= -.12250325E+04 E0= -.12250325E+04  d E =-.122503E+04  mag=     1.0000
  14 F= -.12246764E+04 E0= -.12246764E+04  d E =-.122468E+04  mag=     1.0000
   1 F= -.12250342E+04 E0= -.12250342E+04  d E =-.174380E-14  mag=     1.0000

       N       E                     dE             d eps       ncg     rms          rms(c)
DAV:   1    -0.122503417183E+04   -0.12250E+04   -0.51557E-04  1008   0.802E-02    0.508E-02
DAV:   2    -0.122503418137E+04   -0.95373E-05   -0.14919E-04  1008   0.517E-02    0.478E-02
DAV:   3    -0.122503418552E+04   -0.41513E-05   -0.67474E-05  1008   0.309E-02
   1 F= -.12250342E+04 E0= -.12250342E+04  d E =-.174380E-14  mag=     1.0000

  free  energy   TOTEN  =     -1225.03418552 eV
  energy  without entropy=    -1225.03418552  energy(sigma->0) =    -1225.03418552
```

It has 1 hole more than the nominal charges would give. It started from PET-OMat's structure, with the bonds round one or two ions bent to hold the extra charge, slightly shaken. In 16 steps F fell by 1.26 eV, E0 ended at −1225.0342 eV, and the largest force ended at 0.118 eV/Å. The cell's moment is 1.00 μB. The relaxation and the second sampling of k took 98 min of wall time on 16 CPU cores.

Its atoms are F 1 to 88, Mg 89 to 96, Sc 97 to 104, Zn 105, In 106 to 112 and Sm 113 to 120. These are the relaxed atoms nearest to the defect, and any others that moved far or hold much spin, with the moments that VASP found in their spheres.

| Atom | From the defect (Å) | Offset x, y, z (Å) | Moved (Å) | Moment (μB) |
|---|---|---|---|---|
| Zn105 (the defect's) | 0.00 | 0.00 0.00 0.00 | 0.06 | 0.24 |
| F74 | 1.87 | −0.40 0.08 −1.82 | 0.22 | 0.23 |
| F4 | 1.87 | 0.46 0.01 1.82 | 0.17 | 0.15 |
| F33 | 1.96 | 1.11 −1.58 −0.38 | 0.12 | 0.11 |
| F73 | 2.16 | −1.37 −1.58 0.52 | 0.02 | 0.02 |
| F54 | 2.17 | 0.07 2.17 −0.09 | 0.09 | 0.06 |
| F52 | 2.20 | −1.97 0.90 0.40 | 0.05 | 0.04 |
| F82 | 2.28 | 2.14 0.78 −0.20 | 0.08 | 0.00 |
| Mg91 | 3.41 | −1.67 2.94 0.46 | 0.08 | 0.00 |
| In110 | 3.52 | −3.32 −0.70 0.93 | 0.05 | 0.00 |
| F56 | 3.58 | 2.51 −0.38 −2.51 | 0.02 | 0.00 |
| Sm119 | 3.78 | 2.21 3.05 −0.30 | 0.05 | 0.00 |
| F25 | 3.86 | −1.40 2.71 2.36 | 0.02 | 0.00 |
| F18 | 3.91 | 3.72 −0.88 0.85 | 0.13 | 0.00 |

VASP's levels round the last filled one were these, in eV.

```
 spin component 1
 k-point     1 :       0.2300   -0.2300    0.3330
  band No.  band energies     occupation
    451      -1.7707      1.00000
    452      -1.7517      1.00000
    453      -1.7463      1.00000
    454      -1.7162      1.00000
    455      -1.7100      1.00000
    456      -1.6962      1.00000
    457       4.7753      0.00000
    458       5.2417      0.00000
    459       5.2896      0.00000
    460       5.3166      0.00000
    461       5.3344      0.00000
    462       5.3508      0.00000
 spin component 2
 k-point     1 :       0.2300   -0.2300    0.3330
  band No.  band energies     occupation
    450      -1.7588      1.00000
    451      -1.7433      1.00000
    452      -1.7326      1.00000
    453      -1.7005      1.00000
    454      -1.6888      1.00000
    455      -1.6624      1.00000
    456      -1.4319      0.00000
    457       4.7786      0.00000
    458       5.2426      0.00000
    459       5.2906      0.00000
    460       5.3169      0.00000
    461       5.3344      0.00000
```

The mean potential at the atoms differs from the perfect cell's so that +0.130 eV is added to each, and the perfect cell's highest filled level, −1.607 eV, is taken away. The shares are from VASP's projections on the atoms.

| Spin | Band | Level (eV) | Filling | Atoms spanned | Largest shares |
|---|---|---|---|---|---|
| up | 456 | 0.04 | 1.00 | 12 | F9 16%, F51 14%, F73 11% |
| up | 457 | 6.51 | 0.00 | 20.2 | In111 9%, In109 9%, In108 9% |
| down | 455 | 0.08 | 1.00 | 6.5 | F54 27%, F53 25%, F25 9% |
| down | 456 | 0.31 | 0.00 | 5.8 | Zn105 30%, F74 22%, F4 14% |

E_defect − E_perfect = −1225.0342 − (−1243.2209) = 18.187 eV.

With the second sampling of k the same atoms gave this.

```
   1 F= -.12250651E+04 E0= -.12250651E+04  d E =-.107695E-17  mag=     1.0000
```

There the difference is −1225.0651 − (−1243.2461) = 18.181 eV. The error bar is √(0.006² + 0.006²), which is rounded to 0.01 eV.

Against the pure elements, with E_F = 0, E_f = 18.187 + (−22.216) − (−8.562) = 4.53 ± 0.01 eV. It becomes 4.53 + (−11.06) − (−7.79) = 1.26 eV when F-rich and 4.53 + (0.03) − (−0.40) = 4.96 eV when F-poor.

##### Charge −1

VASP printed this energy after each step of the relaxation, in eV, and then these last iterations.

```
   1 F= -.12256198E+04 E0= -.12256198E+04  d E =-.230892E-17
   1 F= -.12256644E+04 E0= -.12256644E+04  d E =-.122566E+04
   2 F= -.12260731E+04 E0= -.12260731E+04  d E =-.122607E+04
   3 F= -.12261006E+04 E0= -.12261006E+04  d E =-.122610E+04
   4 F= -.12261264E+04 E0= -.12261264E+04  d E =-.122613E+04
   5 F= -.12261321E+04 E0= -.12261321E+04  d E =-.122613E+04
   6 F= -.12261354E+04 E0= -.12261354E+04  d E =-.122614E+04
   7 F= -.12261354E+04 E0= -.12261354E+04  d E =-.122614E+04
   8 F= -.12261361E+04 E0= -.12261361E+04  d E =-.122614E+04
   1 F= -.12261366E+04 E0= -.12261366E+04  d E =-.381155E-19

       N       E                     dE             d eps       ncg     rms          rms(c)
...
DAV:   8    -0.122613870999E+04   -0.11276E-02   -0.20560E-02  1448   0.439E-01    0.348E-01
DAV:   9    -0.122613788007E+04    0.82992E-03   -0.19683E-03   968   0.151E-01    0.299E-01
DAV:  10    -0.122613708579E+04    0.79428E-03   -0.27117E-03  1112   0.142E-01    0.174E-01
DAV:  11    -0.122613670902E+04    0.37677E-03   -0.23531E-04   512   0.147E-01    0.142E-01
DAV:  12    -0.122613651173E+04    0.19729E-03   -0.42502E-03  1368   0.252E-01    0.611E-02
DAV:  13    -0.122613657177E+04   -0.60044E-04   -0.89643E-04   656   0.110E-01
   1 F= -.12261366E+04 E0= -.12261366E+04  d E =-.381155E-19

  free  energy   TOTEN  =     -1226.13657177 eV
  energy  without entropy=    -1226.13657177  energy(sigma->0) =    -1226.13657177
```

At this charge every ion could keep its nominal one. It started from the perfect crystal's positions, slightly shaken. In 10 steps F fell by 0.52 eV, E0 ended at −1226.1366 eV, and the largest force ended at 0.025 eV/Å. Its electrons are even in number, and this run had no unpaired spins. The relaxation and the second sampling of k took 21 min of wall time on 16 CPU cores.

Its atoms are F 1 to 88, Mg 89 to 96, Sc 97 to 104, Zn 105, In 106 to 112 and Sm 113 to 120. These are the relaxed atoms nearest to the defect, and any others that moved far.

| Atom | From the defect (Å) | Offset x, y, z (Å) | Moved (Å) |
|---|---|---|---|
| Zn105 (the defect's) | 0.00 | 0.00 0.00 0.00 | 0.06 |
| F74 | 1.93 | −0.37 0.00 −1.89 | 0.09 |
| F4 | 1.98 | 0.50 0.01 1.92 | 0.09 |
| F33 | 2.07 | 1.24 −1.63 −0.31 | 0.06 |
| F73 | 2.19 | −1.40 −1.59 0.58 | 0.02 |
| F82 | 2.26 | 2.11 0.80 −0.18 | 0.05 |
| F54 | 2.30 | 0.04 2.30 −0.06 | 0.04 |
| F52 | 2.30 | −2.05 0.95 0.43 | 0.04 |
| Mg91 | 3.43 | −1.70 2.94 0.49 | 0.09 |
| In110 | 3.52 | −3.31 −0.67 0.97 | 0.08 |
| F56 | 3.56 | 2.51 −0.41 −2.49 | 0.02 |
| Sm119 | 3.75 | 2.16 3.06 −0.25 | 0.07 |
| Mg93 | 3.83 | −0.66 −0.32 −3.76 | 0.11 |
| Sc102 | 3.87 | 3.74 −0.17 −0.96 | 0.05 |

VASP's levels round the last filled one were these, in eV.

```
 k-point     1 :       0.2300   -0.2300    0.3330
  band No.  band energies     occupation
    451      -1.5119      2.00000
    452      -1.4655      2.00000
    453      -1.3389      2.00000
    454      -0.9913      2.00000
    455      -0.9522      2.00000
    456      -0.6012      2.00000
    457       4.7607      0.00000
    458       5.1961      0.00000
    459       5.2450      0.00000
    460       5.2601      0.00000
    461       5.2776      0.00000
    462       5.3000      0.00000
```

The mean potential at the atoms differs from the perfect cell's so that +0.116 eV is added to each, and the perfect cell's highest filled level, −1.607 eV, is taken away. The shares are from VASP's projections on the atoms.

| Band | Level (eV) | Filling | Atoms spanned | Largest shares |
|---|---|---|---|---|
| 451 | 0.21 | 1.00 | 6.6 | F4 30%, F54 18%, F33 12% |
| 452 | 0.26 | 1.00 | 4.7 | F54 41%, F53 16%, Zn105 8% |
| 453 | 0.38 | 1.00 | 5.3 | Zn105 33%, F73 20%, F52 13% |
| 454 | 0.73 | 1.00 | 1.8 | F74 72%, Zn105 12%, F4 6% |
| 455 | 0.77 | 1.00 | 1.7 | F74 76%, Zn105 12%, F4 3% |
| 456 | 1.12 | 1.00 | 3.5 | Zn105 47%, F74 20%, F4 11% |
| 457 | 6.48 | 0.00 | 20.3 | In107 10%, In109 9%, In112 9% |

VASP's potentials at the atoms were these, in eV.

```
       1 -81.7005       2 -82.3693       3 -82.0281       4 -81.0195       5 -82.4558
       6 -81.9308       7 -81.2995       8 -82.0211       9 -81.3840      10 -81.9324
      11 -82.4504      12 -81.6681      13 -82.6732      14 -82.5917      15 -81.8284
      16 -81.7938      17 -82.6764      18 -81.7603      19 -81.9081      20 -82.5805
      21 -82.3025      22 -82.4449      23 -81.8021      24 -82.4695      25 -81.3266
      26 -81.7483      27 -81.6836      28 -82.1345      29 -81.9881      30 -81.4190
      31 -82.0102      32 -82.1449      33 -81.0285      34 -81.7551      35 -82.5851
      36 -82.6696      37 -81.8385      38 -82.3232      39 -82.4925      40 -81.8870
      41 -81.8618      42 -82.5396      43 -82.4095      44 -81.8227      45 -81.7265
      46 -82.3370      47 -81.9757      48 -81.7481      49 -82.4462      50 -81.8672
      51 -81.3205      52 -81.3802      53 -81.3342      54 -81.1410      55 -82.4124
      56 -81.7169      57 -82.6660      58 -82.6116      59 -81.8465      60 -81.7780
      61 -82.6589      62 -81.7606      63 -81.8726      64 -82.5960      65 -82.3796
      66 -82.2802      67 -81.7786      68 -82.4169      69 -81.4243      70 -81.7207
      71 -81.7692      72 -82.1394      73 -81.4542      74 -80.4394      75 -82.0350
      76 -82.1348      77 -81.6453      78 -81.8038      79 -82.5971      80 -82.6560
      81 -81.7933      82 -81.8561      83 -82.4565      84 -81.8498      85 -81.8983
      86 -82.4756      87 -82.3734      88 -81.8305      89 -41.2573      90 -41.2320
      91 -40.8998      92 -41.2048      93 -41.1490      94 -41.2192      95 -41.0753
      96 -41.1816      97 -53.7535      98 -53.7158      99 -53.7962     100 -53.7440
     101 -53.7706     102 -53.5919     103 -53.7603     104 -53.7255     105 -40.7711
     106-104.2862     107-104.3392     108-104.3274     109-104.3574     110-104.1188
     111-104.3202     112-104.3490     113 -39.8616     114 -39.9621     115 -39.7855
     116 -39.9572     117 -39.9256     118 -39.9578     119 -39.6945     120 -39.9723
```

The point-charge model gives +0.227 eV for the images. Beyond 5.60 Å the 65 far atoms' potentials differ from the model's by +0.099 V, with a scatter of 0.053 V. So E_corr = 0.227 − (−1)(0.099) = +0.326 eV.

E_defect − E_perfect = −1226.1366 − (−1243.2209) = 17.084 eV.

With the second sampling of k the same atoms gave this.

```
   1 F= -.12261618E+04 E0= -.12261618E+04  d E =-.282156E-79
```

There the difference is −1226.1618 − (−1243.2461) = 17.084 eV. The error bar is √(0.000² + 0.053² + 0.000²), which is rounded to 0.06 eV.

Against the pure elements, with E_F = 0, E_f = 17.084 + (0.326) + (−22.216) − (−8.562) + (−1)(−2.667) = 6.42 ± 0.06 eV. It becomes 6.42 + (−11.06) − (−7.79) = 3.15 eV when F-rich and 6.42 + (0.03) − (−0.40) = 6.85 eV when F-poor.

##### Its transition levels

Its lowest states cross where E_F = (6.42 − (4.53))/1 = 1.89 eV, from 0 to −1.

#### The O-on-F substitute, on site F2

##### Charge +1, with two parallel spins

VASP printed this energy after each step of the relaxation, in eV, and then these last iterations.

```
   1 F= -.12407639E+04 E0= -.12407563E+04  d E =-.151796E-01  mag=     2.0000
   1 F= -.12410307E+04 E0= -.12410273E+04  d E =-.124103E+04  mag=     2.0000
   2 F= -.12404994E+04 E0= -.12404994E+04  d E =-.124050E+04  mag=     2.0000
   3 F= -.12413566E+04 E0= -.12413566E+04  d E =-.124136E+04  mag=     2.0000
   4 F= -.12413982E+04 E0= -.12413982E+04  d E =-.124140E+04  mag=     2.0000
   5 F= -.12416191E+04 E0= -.12416191E+04  d E =-.124162E+04  mag=     2.0000
   6 F= -.12416545E+04 E0= -.12416545E+04  d E =-.124165E+04  mag=     2.0000
   7 F= -.12416993E+04 E0= -.12416993E+04  d E =-.124170E+04  mag=     2.0000
   8 F= -.12417040E+04 E0= -.12417040E+04  d E =-.124170E+04  mag=     2.0000
   9 F= -.12417236E+04 E0= -.12417236E+04  d E =-.124172E+04  mag=     2.0000
  10 F= -.12417009E+04 E0= -.12417009E+04  d E =-.124170E+04  mag=     2.0000
  11 F= -.12417315E+04 E0= -.12417315E+04  d E =-.124173E+04  mag=     2.0000
  12 F= -.12417247E+04 E0= -.12417247E+04  d E =-.124172E+04  mag=     2.0000
  13 F= -.12417382E+04 E0= -.12417382E+04  d E =-.124174E+04  mag=     2.0000
  14 F= -.12417334E+04 E0= -.12417334E+04  d E =-.124173E+04  mag=     2.0000
  15 F= -.12417419E+04 E0= -.12417419E+04  d E =-.124174E+04  mag=     2.0000
  16 F= -.12417149E+04 E0= -.12417149E+04  d E =-.124171E+04  mag=     2.0000
  17 F= -.12417514E+04 E0= -.12417514E+04  d E =-.124175E+04  mag=     2.0000
  18 F= -.12417526E+04 E0= -.12417526E+04  d E =-.124175E+04  mag=     2.0000
  19 F= -.12417540E+04 E0= -.12417540E+04  d E =-.124175E+04  mag=     2.0000
  20 F= -.12417594E+04 E0= -.12417594E+04  d E =-.124176E+04  mag=     2.0000
  21 F= -.12416282E+04 E0= -.12416282E+04  d E =-.124163E+04  mag=     2.0000
  22 F= -.12417630E+04 E0= -.12417630E+04  d E =-.124176E+04  mag=     2.0000
  23 F= -.12416750E+04 E0= -.12416750E+04  d E =-.124167E+04  mag=     2.0000
  24 F= -.12417622E+04 E0= -.12417622E+04  d E =-.124176E+04  mag=     2.0000
  25 F= -.12417705E+04 E0= -.12417705E+04  d E =-.124177E+04  mag=     2.0000
  26 F= -.12417798E+04 E0= -.12417798E+04  d E =-.124178E+04  mag=     2.0000
  27 F= -.12417867E+04 E0= -.12417867E+04  d E =-.124179E+04  mag=     2.0000
  28 F= -.12417153E+04 E0= -.12417153E+04  d E =-.124172E+04  mag=     2.0000
  29 F= -.12417893E+04 E0= -.12417893E+04  d E =-.124179E+04  mag=     2.0000
  30 F= -.12417260E+04 E0= -.12417260E+04  d E =-.124173E+04  mag=     2.0000
  31 F= -.12417905E+04 E0= -.12417905E+04  d E =-.124179E+04  mag=     2.0000
  32 F= -.12417763E+04 E0= -.12417763E+04  d E =-.124178E+04  mag=     2.0000
  33 F= -.12417951E+04 E0= -.12417951E+04  d E =-.124180E+04  mag=     2.0000
  34 F= -.12417941E+04 E0= -.12417941E+04  d E =-.124179E+04  mag=     2.0000
  35 F= -.12417989E+04 E0= -.12417989E+04  d E =-.124180E+04  mag=     2.0000
  36 F= -.12415400E+04 E0= -.12415400E+04  d E =-.124154E+04  mag=     2.0000
  37 F= -.12417997E+04 E0= -.12417997E+04  d E =-.124180E+04  mag=     2.0000
  38 F= -.12416622E+04 E0= -.12416622E+04  d E =-.124166E+04  mag=     2.0000
  39 F= -.12417989E+04 E0= -.12417989E+04  d E =-.124180E+04  mag=     2.0000
  40 F= -.12417334E+04 E0= -.12417334E+04  d E =-.124173E+04  mag=     2.0000
   1 F= -.12418002E+04 E0= -.12418002E+04  d E =-.287381E-18  mag=     2.0000

       N       E                     dE             d eps       ncg     rms          rms(c)
DAV:   1    -0.124180014102E+04   -0.12418E+04   -0.18024E-04  1008   0.516E-02    0.208E-02
DAV:   2    -0.124180015404E+04   -0.13024E-04   -0.75375E-05  1008   0.371E-02    0.129E-02
DAV:   3    -0.124180015894E+04   -0.48938E-05   -0.37873E-05  1008   0.214E-02
   1 F= -.12418002E+04 E0= -.12418002E+04  d E =-.287381E-18  mag=     2.0000

  free  energy   TOTEN  =     -1241.80015894 eV
  energy  without entropy=    -1241.80015894  energy(sigma->0) =    -1241.80015894
```

It has 2 holes more than the nominal charges would give. It started from the neutral state's atoms. In 42 steps F fell by 1.04 eV, E0 ended at −1241.8002 eV, and the largest force ended at 0.239 eV/Å. The cell's moment was held at 2.00 μB. The relaxation and the second sampling of k took 153 min of wall time on 16 CPU cores.

Its atoms are O 1, F 2 to 88, Mg 89 to 96, Sc 97 to 104, In 105 to 112 and Sm 113 to 120. These are the relaxed atoms nearest to the defect, and any others that moved far or hold much spin, with the moments that VASP found in their spheres.

| Atom | From the defect (Å) | Offset x, y, z (Å) | Moved (Å) | Moment (μB) |
|---|---|---|---|---|
| O1 (the defect's) | 0.00 | 0.00 0.00 0.00 | 0.52 | 1.40 |
| F19 | 2.10 | −1.81 −0.11 1.06 | 0.32 | 0.19 |
| Sc102 | 2.30 | −2.09 0.13 −0.95 | 0.25 | −0.02 |
| F59 | 2.31 | 2.17 0.27 −0.73 | 0.63 | 0.09 |
| Sm114 | 2.56 | 2.05 −0.03 1.54 | 0.24 | −0.01 |
| F36 | 2.70 | 0.25 −1.38 2.30 | 0.05 | 0.01 |
| F40 | 2.72 | −1.71 −1.89 −0.95 | 0.12 | 0.01 |
| F37 | 2.72 | 0.13 1.20 2.44 | 0.27 | 0.01 |
| F65 | 2.75 | −0.65 0.07 −2.68 | 0.12 | 0.00 |
| F42 | 2.84 | 0.47 −2.79 0.19 | 0.10 | 0.02 |
| F86 | 2.87 | −1.58 2.11 −1.13 | 0.17 | 0.01 |
| Sc101 | 2.97 | 1.48 0.15 −2.58 | 0.28 | −0.01 |
| F58 | 3.07 | 1.26 −1.84 −2.11 | 0.05 | 0.00 |
| Mg90 | 3.14 | −1.21 −0.18 2.89 | 0.12 | 0.00 |
| F85 | 3.31 | 0.43 3.27 0.15 | 0.53 | 0.00 |
| F23 | 3.52 | 2.20 2.26 1.57 | 0.31 | 0.00 |
| F88 | 4.84 | 3.80 −1.13 −2.78 | 0.35 | 0.00 |
| F38 | 5.47 | 1.62 3.80 3.59 | 0.36 | 0.00 |
| F79 | 5.63 | 0.17 5.28 1.94 | 0.32 | 0.00 |

VASP's levels round the last filled one were these, in eV.

```
 spin component 1
 k-point     1 :       0.2300   -0.2300    0.3330
  band No.  band energies     occupation
    451      -1.6091      1.00000
    452      -1.5961      1.00000
    453      -1.5727      1.00000
    454      -1.5526      1.00000
    455      -1.5357      1.00000
    456      -1.5168      1.00000
    457       4.8779      0.00000
    458       5.3760      0.00000
    459       5.4010      0.00000
    460       5.4159      0.00000
    461       5.4542      0.00000
    462       5.4695      0.00000
 spin component 2
 k-point     1 :       0.2300   -0.2300    0.3330
  band No.  band energies     occupation
    449      -1.6086      1.00000
    450      -1.5957      1.00000
    451      -1.5725      1.00000
    452      -1.5522      1.00000
    453      -1.5352      1.00000
    454      -1.5164      1.00000
    455       0.3863      0.00000
    456       0.8344      0.00000
    457       4.8786      0.00000
    458       5.3789      0.00000
    459       5.4017      0.00000
    460       5.4313      0.00000
```

The mean potential at the atoms differs from the perfect cell's so that −0.008 eV is added to each, and the perfect cell's highest filled level, −1.607 eV, is taken away. The shares are from VASP's projections on the atoms.

| Spin | Band | Level (eV) | Filling | Atoms spanned | Largest shares |
|---|---|---|---|---|---|
| up | 456 | 0.08 | 1.00 | 6.2 | F8 36%, F31 12%, F47 10% |
| up | 457 | 6.48 | 0.00 | 23.4 | In112 9%, In109 8%, In110 8% |
| down | 454 | 0.08 | 1.00 | 6.2 | F8 36%, F31 12%, F47 10% |
| down | 455 | 1.98 | 0.00 | 1.3 | O1 87% |
| down | 456 | 2.43 | 0.00 | 1.9 | O1 68%, F19 19%, F59 9% |

VASP's potentials at the atoms were these, in eV.

```
       1 -79.8123       2 -81.5569       3 -82.1690       4 -81.6639       5 -81.5180
       6 -82.1156       7 -81.8432       8 -81.0781       9 -81.9301      10 -81.3577
      11 -81.7993      12 -82.1582      13 -81.6405      14 -82.4393      15 -82.1938
      16 -81.6316      17 -81.4960      18 -82.3914      19 -82.4810      20 -81.7818
      21 -82.3515      22 -82.2942      23 -82.1416      24 -81.8598      25 -82.1714
      26 -81.1431      27 -81.5235      28 -81.6486      29 -81.7837      30 -81.9029
      31 -81.1589      32 -81.8325      33 -81.8296      34 -81.7431      35 -81.4785
      36 -82.3789      37 -82.4401      38 -81.5423      39 -82.1949      40 -82.5635
      41 -81.6427      42 -81.6907      43 -82.4055      44 -82.0346      45 -81.6417
      46 -81.4736      47 -81.7963      48 -81.6721      49 -82.4565      50 -81.8467
      51 -81.1648      52 -81.9351      53 -81.1999      54 -81.6208      55 -82.1285
      56 -81.9908      57 -82.3067      58 -82.4821      59 -82.2939      60 -81.5321
      61 -82.3949      62 -81.6867      63 -81.9575      64 -82.3145      65 -82.3108
      66 -82.2515      67 -81.5964      68 -82.2368      69 -81.1712      70 -81.5108
      71 -81.5137      72 -81.8494      73 -81.9227      74 -81.2041      75 -81.6797
      76 -81.8887      77 -81.5207      78 -81.5444      79 -82.3607      80 -82.3863
      81 -81.5494      82 -82.5517      83 -82.3091      84 -81.6480      85 -81.4686
      86 -82.3640      87 -82.1418      88 -81.7225      89 -40.8860      90 -41.1319
      91 -40.9083      92 -41.0754      93 -40.9442      94 -41.0005      95 -40.9490
      96 -40.9513      97 -53.6007      98 -53.5287      99 -53.4979     100 -53.5069
     101 -53.7940     102 -53.7509     103 -53.5279     104 -53.5458     105-104.0267
     106-104.0124     107-104.0306     108-104.1145     109-104.1170     110-104.0933
     111-104.0685     112-104.1461     113 -39.6923     114 -39.7174     115 -39.7213
     116 -39.7567     117 -39.7849     118 -39.6458     119 -39.6841     120 -39.7688
```

The point-charge model gives +0.227 eV for the images. Beyond 5.60 Å the 62 far atoms' potentials differ from the model's by +0.026 V, with a scatter of 0.064 V. So E_corr = 0.227 − (+1)(0.026) = +0.201 eV.

E_defect − E_perfect = −1241.8002 − (−1243.2209) = 1.421 eV.

With the second sampling of k the same atoms gave this.

```
   1 F= -.12418232E+04 E0= -.12418232E+04  d E =-.559233E-21  mag=     2.0000
```

There the difference is −1241.8232 − (−1243.2461) = 1.423 eV. The error bar is √(0.002² + 0.064² + 0.006²), which is rounded to 0.07 eV.

Against the pure elements, with E_F = 0, E_f = 1.421 + (0.201) + (−2.857) − (−5.676) + (+1)(−2.667) = 1.77 ± 0.07 eV. It becomes 1.77 + (0.03) − (0.00) = 1.81 eV when F-rich and 1.77 + (−3.67) − (−3.23) = 1.34 eV when F-poor.

##### Charge 0

VASP printed this energy after each step of the relaxation, in eV, and then these last iterations.

```
   1 F= -.12417305E+04 E0= -.12417305E+04  d E =-.183281E-56  mag=     1.0000
   1 F= -.12419885E+04 E0= -.12419885E+04  d E =-.124199E+04  mag=     1.0000
   2 F= -.12422260E+04 E0= -.12422260E+04  d E =-.124223E+04  mag=     1.0000
   3 F= -.12422482E+04 E0= -.12422482E+04  d E =-.124225E+04  mag=     1.0000
   4 F= -.12422658E+04 E0= -.12422658E+04  d E =-.124227E+04  mag=     1.0000
   5 F= -.12422532E+04 E0= -.12422532E+04  d E =-.124225E+04  mag=     1.0000
   6 F= -.12422696E+04 E0= -.12422696E+04  d E =-.124227E+04  mag=     1.0000
   7 F= -.12422031E+04 E0= -.12422031E+04  d E =-.124220E+04  mag=     1.0000
   8 F= -.12422725E+04 E0= -.12422725E+04  d E =-.124227E+04  mag=     1.0000
   9 F= -.12422705E+04 E0= -.12422705E+04  d E =-.124227E+04  mag=     1.0000
  10 F= -.12422369E+04 E0= -.12422369E+04  d E =-.124224E+04  mag=     1.0000
  11 F= -.12422716E+04 E0= -.12422716E+04  d E =-.124227E+04  mag=     1.0000
  12 F= -.12422719E+04 E0= -.12422719E+04  d E =-.124227E+04  mag=     1.0000
  13 F= -.12422358E+04 E0= -.12422358E+04  d E =-.124224E+04  mag=     1.0000
   1 F= -.12422723E+04 E0= -.12422723E+04  d E =-.230218E-19  mag=     1.0000

       N       E                     dE             d eps       ncg     rms          rms(c)
DAV:   1    -0.124227224530E+04   -0.12423E+04   -0.19281E-04  1008   0.521E-02    0.234E-02
DAV:   2    -0.124227225185E+04   -0.65462E-05   -0.64237E-05  1008   0.325E-02    0.134E-02
DAV:   3    -0.124227225457E+04   -0.27254E-05   -0.31624E-05  1008   0.200E-02
   1 F= -.12422723E+04 E0= -.12422723E+04  d E =-.230218E-19  mag=     1.0000

  free  energy   TOTEN  =     -1242.27225457 eV
  energy  without entropy=    -1242.27225457  energy(sigma->0) =    -1242.27225457
```

It has 1 hole more than the nominal charges would give. It started from PET-OMat's structure, with the bonds round one or two ions bent to hold the extra charge, slightly shaken. In 15 steps F fell by 0.54 eV, E0 ended at −1242.2722 eV, and the largest force ended at 0.126 eV/Å. The cell's moment is 1.00 μB. The relaxation and the second sampling of k took 82 min of wall time on 16 CPU cores.

Its atoms are O 1, F 2 to 88, Mg 89 to 96, Sc 97 to 104, In 105 to 112 and Sm 113 to 120. These are the relaxed atoms nearest to the defect, and any others that moved far or hold much spin, with the moments that VASP found in their spheres.

| Atom | From the defect (Å) | Offset x, y, z (Å) | Moved (Å) | Moment (μB) |
|---|---|---|---|---|
| O1 (the defect's) | 0.00 | 0.00 0.00 0.00 | 0.04 | 0.75 |
| Sc102 | 2.18 | −2.13 0.00 −0.46 | 0.07 | −0.01 |
| Sc101 | 2.25 | 1.20 0.02 −1.90 | 0.01 | −0.01 |
| Sm114 | 2.51 | 1.78 −0.21 1.75 | 0.04 | −0.01 |
| F65 | 2.54 | −0.92 0.02 −2.37 | 0.04 | 0.00 |
| F59 | 2.55 | 2.50 −0.26 −0.41 | 0.04 | 0.00 |
| F86 | 2.71 | −1.70 2.03 −0.57 | 0.04 | 0.01 |
| F19 | 2.72 | −2.23 −0.61 1.44 | 0.10 | 0.00 |
| F57 | 2.80 | 0.86 2.05 −1.71 | 0.06 | 0.01 |
| F37 | 2.81 | −0.18 1.03 2.61 | 0.02 | 0.00 |
| F58 | 2.87 | 1.05 −2.05 −1.71 | 0.01 | 0.01 |
| F40 | 2.88 | −1.92 −2.05 −0.66 | 0.01 | 0.01 |
| F42 | 3.07 | 0.27 −3.01 0.58 | 0.04 | 0.01 |
| F36 | 3.09 | 0.04 −1.55 2.67 | 0.01 | 0.00 |

VASP's levels round the last filled one were these, in eV.

```
 spin component 1
 k-point     1 :       0.2300   -0.2300    0.3330
  band No.  band energies     occupation
    451      -1.6287      1.00000
    452      -1.6141      1.00000
    453      -1.6034      1.00000
    454      -1.5945      1.00000
    455      -1.5918      1.00000
    456      -1.4397      1.00000
    457       4.8682      0.00000
    458       5.4008      0.00000
    459       5.4295      0.00000
    460       5.4532      0.00000
    461       5.4769      0.00000
    462       5.4905      0.00000
 spin component 2
 k-point     1 :       0.2300   -0.2300    0.3330
  band No.  band energies     occupation
    450      -1.6246      1.00000
    451      -1.6049      1.00000
    452      -1.6004      1.00000
    453      -1.5930      1.00000
    454      -1.2266      1.00000
    455      -1.0182      1.00000
    456       1.1954      0.00000
    457       4.8686      0.00000
    458       5.4011      0.00000
    459       5.4298      0.00000
    460       5.4534      0.00000
    461       5.4775      0.00000
```

The mean potential at the atoms differs from the perfect cell's so that −0.011 eV is added to each, and the perfect cell's highest filled level, −1.607 eV, is taken away. The shares are from VASP's projections on the atoms.

| Spin | Band | Level (eV) | Filling | Atoms spanned | Largest shares |
|---|---|---|---|---|---|
| up | 456 | 0.16 | 1.00 | 4.3 | O1 40%, F59 23%, F19 11% |
| up | 457 | 6.46 | 0.00 | 23.8 | In105 7%, In109 7%, In110 7% |
| down | 454 | 0.37 | 1.00 | 2.8 | O1 56%, F59 16%, F65 6% |
| down | 455 | 0.58 | 1.00 | 2.3 | O1 64%, F59 8%, F19 8% |
| down | 456 | 2.79 | 0.00 | 1.4 | O1 84% |

E_defect − E_perfect = −1242.2722 − (−1243.2209) = 0.949 eV.

With the second sampling of k the same atoms gave this.

```
   1 F= -.12422965E+04 E0= -.12422965E+04  d E =-.181148E-11  mag=     1.0000
```

There the difference is −1242.2965 − (−1243.2461) = 0.950 eV. The error bar is √(0.001² + 0.006²), which is rounded to 0.01 eV.

Against the pure elements, with E_F = 0, E_f = 0.949 + (−2.857) − (−5.676) = 3.77 ± 0.01 eV. It becomes 3.77 + (0.03) − (0.00) = 3.80 eV when F-rich and 3.77 + (−3.67) − (−3.23) = 3.34 eV when F-poor.

##### Charge −1

VASP printed this energy after each step of the relaxation, in eV, and then these last iterations.

```
   1 F= -.12404336E+04 E0= -.12404336E+04  d E =-.103990E-13
   1 F= -.12415156E+04 E0= -.12415156E+04  d E =-.124152E+04
   2 F= -.12416857E+04 E0= -.12416857E+04  d E =-.124169E+04
   3 F= -.12417311E+04 E0= -.12417311E+04  d E =-.124173E+04
   4 F= -.12417514E+04 E0= -.12417514E+04  d E =-.124175E+04
   5 F= -.12417562E+04 E0= -.12417562E+04  d E =-.124176E+04
   6 F= -.12417596E+04 E0= -.12417596E+04  d E =-.124176E+04
   7 F= -.12417596E+04 E0= -.12417596E+04  d E =-.124176E+04
   8 F= -.12417602E+04 E0= -.12417602E+04  d E =-.124176E+04
   1 F= -.12417609E+04 E0= -.12417609E+04  d E =-.105177E-26

       N       E                     dE             d eps       ncg     rms          rms(c)
...
DAV:   2    -0.124180178710E+04    0.63010E-01   -0.35331E-01  1280   0.163E+00    0.112E+00
DAV:   3    -0.124176006106E+04    0.41726E-01   -0.72691E-02  1120   0.984E-01    0.317E-01
DAV:   4    -0.124176119076E+04   -0.11297E-02   -0.47936E-02  1128   0.498E-01    0.218E-01
DAV:   5    -0.124176087896E+04    0.31181E-03   -0.52200E-03  1232   0.198E-01    0.148E-01
DAV:   6    -0.124176087418E+04    0.47717E-05   -0.46504E-03   928   0.173E-01    0.925E-02
DAV:   7    -0.124176087436E+04   -0.17442E-06   -0.55932E-04   544   0.886E-02
   1 F= -.12417609E+04 E0= -.12417609E+04  d E =-.105177E-26

  free  energy   TOTEN  =     -1241.76087436 eV
  energy  without entropy=    -1241.76087436  energy(sigma->0) =    -1241.76087436
```

At this charge every ion could keep its nominal one. It started from the perfect crystal's positions, slightly shaken. In 10 steps F fell by 1.33 eV, E0 ended at −1241.7609 eV, and the largest force ended at 0.037 eV/Å. Its electrons are even in number, and this run had no unpaired spins. The relaxation and the second sampling of k took 24 min of wall time on 16 CPU cores.

Its atoms are O 1, F 2 to 88, Mg 89 to 96, Sc 97 to 104, In 105 to 112 and Sm 113 to 120. These are the relaxed atoms nearest to the defect, and any others that moved far.

| Atom | From the defect (Å) | Offset x, y, z (Å) | Moved (Å) |
|---|---|---|---|
| O1 (the defect's) | 0.00 | 0.00 0.00 0.00 | 0.07 |
| Sc102 | 1.99 | −1.96 −0.01 −0.36 | 0.20 |
| Sc101 | 2.03 | 1.07 −0.01 −1.72 | 0.13 |
| Sm114 | 2.32 | 1.60 −0.23 1.66 | 0.14 |
| F65 | 2.57 | −0.98 −0.01 −2.37 | 0.08 |
| F59 | 2.59 | 2.53 −0.38 −0.40 | 0.19 |
| F19 | 2.81 | −2.29 −0.65 1.51 | 0.09 |
| F57 | 2.83 | 0.77 2.07 −1.76 | 0.06 |
| F86 | 2.83 | −1.84 2.07 −0.58 | 0.07 |
| F58 | 2.88 | 0.98 −2.12 −1.68 | 0.06 |
| F37 | 2.89 | −0.29 1.02 2.69 | 0.04 |
| F40 | 2.97 | −2.01 −2.10 −0.61 | 0.03 |
| F36 | 3.15 | −0.06 −1.60 2.72 | 0.02 |
| F42 | 3.21 | 0.17 −3.14 0.63 | 0.08 |

VASP's levels round the last filled one were these, in eV.

```
 k-point     1 :       0.2300   -0.2300    0.3330
  band No.  band energies     occupation
    451      -1.6207      2.00000
    452      -1.5836      2.00000
    453      -1.4849      2.00000
    454      -0.5070      2.00000
    455      -0.2994      2.00000
    456       0.0942      2.00000
    457       4.8146      0.00000
    458       5.3558      0.00000
    459       5.3994      0.00000
    460       5.4106      0.00000
    461       5.4387      0.00000
    462       5.4587      0.00000
```

The mean potential at the atoms differs from the perfect cell's so that −0.013 eV is added to each, and the perfect cell's highest filled level, −1.607 eV, is taken away. The shares are from VASP's projections on the atoms.

| Band | Level (eV) | Filling | Atoms spanned | Largest shares |
|---|---|---|---|---|
| 453 | 0.11 | 1.00 | 5.5 | F63 29%, F56 29%, F65 9% |
| 454 | 1.09 | 1.00 | 2.5 | O1 61%, Sc102 14%, F59 9% |
| 455 | 1.30 | 1.00 | 2.1 | O1 68%, Sc101 12%, F65 4% |
| 456 | 1.69 | 1.00 | 1.6 | O1 80%, Sc102 4%, Sc101 3% |
| 457 | 6.41 | 0.00 | 23.5 | In107 8%, In105 8%, In108 7% |

VASP's potentials at the atoms were these, in eV.

```
       1 -75.2314       2 -81.6054       3 -82.3224       4 -81.9178       5 -81.6214
       6 -82.3053       7 -81.7606       8 -81.3231       9 -81.9671      10 -81.2428
      11 -81.8501      12 -82.3236      13 -81.6929      14 -82.4448      15 -82.4026
      16 -81.6864      17 -81.6526      18 -82.4883      19 -81.4338      20 -81.7011
      21 -82.3787      22 -82.2878      23 -82.2077      24 -81.3019      25 -82.2853
      26 -81.3245      27 -81.6419      28 -81.4937      29 -82.0375      30 -81.9798
      31 -81.2937      32 -81.8427      33 -81.9982      34 -81.5980      35 -81.6672
      36 -82.3391      37 -82.3493      38 -81.6510      39 -82.3154      40 -82.2188
      41 -81.7088      42 -81.7000      43 -82.4498      44 -82.3152      45 -81.6256
      46 -81.6305      47 -81.8654      48 -81.5186      49 -82.0295      50 -81.8341
      51 -81.2959      52 -81.9706      53 -81.2806      54 -81.8864      55 -82.3203
      56 -81.0943      57 -82.2648      58 -82.2011      59 -81.2313      60 -81.7115
      61 -82.4263      62 -81.6781      63 -81.1485      64 -82.4159      65 -81.9187
      66 -82.3125      67 -81.6461      68 -82.3113      69 -81.3135      70 -81.6445
      71 -81.6847      72 -82.0030      73 -81.9609      74 -81.2904      75 -81.8418
      76 -82.0045      77 -81.6385      78 -81.6783      79 -82.3953      80 -82.4686
      81 -81.6792      82 -81.8678      83 -82.4141      84 -81.7124      85 -81.7107
      86 -82.3000      87 -82.2643      88 -81.5803      89 -41.1308      90 -41.0007
      91 -41.1115      92 -40.9584      93 -41.1424      94 -40.9827      95 -41.1580
      96 -41.0166      97 -53.5877      98 -53.6087      99 -53.5708     100 -53.6000
     101 -52.7618     102 -52.7761     103 -53.5691     104 -53.6099     105-104.2133
     106-104.2007     107-104.2434     108-104.1747     109-104.1751     110-104.1884
     111-104.2324     112-104.1674     113 -39.8374     114 -39.3199     115 -39.7925
     116 -39.7515     117 -39.6531     118 -39.8337     119 -39.7419     120 -39.7311
```

The point-charge model gives +0.227 eV for the images. Beyond 5.60 Å the 59 far atoms' potentials differ from the model's by −0.024 V, with a scatter of 0.036 V. So E_corr = 0.227 − (−1)(−0.024) = +0.203 eV.

E_defect − E_perfect = −1241.7609 − (−1243.2209) = 1.460 eV.

With the second sampling of k the same atoms gave this.

```
   1 F= -.12417863E+04 E0= -.12417863E+04  d E =-.147929E-58
```

There the difference is −1241.7863 − (−1243.2461) = 1.460 eV. The error bar is √(0.000² + 0.036² + 0.001²), which is rounded to 0.04 eV.

Against the pure elements, with E_F = 0, E_f = 1.460 + (0.203) + (−2.857) − (−5.676) + (−1)(−2.667) = 7.15 ± 0.04 eV. It becomes 7.15 + (0.03) − (0.00) = 7.18 eV when F-rich and 7.15 + (−3.67) − (−3.23) = 6.72 eV when F-poor.

##### Its transition levels

Its lowest states cross where E_F = (3.77 − (1.77))/1 = 1.99 eV, from +1 to 0 and E_F = (7.15 − (3.77))/1 = 3.38 eV, from 0 to −1.

#### The H interstitial, from void 1

##### Charge +1

VASP printed this energy after each step of the relaxation, in eV, and then these last iterations.

```
   1 F= -.12436215E+04 E0= -.12436215E+04  d E =-.167069E-26
   1 F= -.12451497E+04 E0= -.12451497E+04  d E =-.124515E+04
   2 F= -.12462573E+04 E0= -.12462573E+04  d E =-.124626E+04
   3 F= -.12472344E+04 E0= -.12472344E+04  d E =-.124723E+04
   4 F= -.12442888E+04 E0= -.12442888E+04  d E =-.124429E+04
   5 F= -.12477061E+04 E0= -.12477061E+04  d E =-.124771E+04
   6 F= -.12479189E+04 E0= -.12479189E+04  d E =-.124792E+04
   7 F= -.12480365E+04 E0= -.12480365E+04  d E =-.124804E+04
   8 F= -.12481232E+04 E0= -.12481232E+04  d E =-.124812E+04
   9 F= -.12481722E+04 E0= -.12481722E+04  d E =-.124817E+04
  10 F= -.12481974E+04 E0= -.12481974E+04  d E =-.124820E+04
  11 F= -.12482084E+04 E0= -.12482084E+04  d E =-.124821E+04
  12 F= -.12482164E+04 E0= -.12482164E+04  d E =-.124822E+04
  13 F= -.12482218E+04 E0= -.12482218E+04  d E =-.124822E+04
  14 F= -.12482252E+04 E0= -.12482252E+04  d E =-.124823E+04
  15 F= -.12482286E+04 E0= -.12482286E+04  d E =-.124823E+04
  16 F= -.12482338E+04 E0= -.12482338E+04  d E =-.124823E+04
  17 F= -.12482374E+04 E0= -.12482374E+04  d E =-.124824E+04
  18 F= -.12482517E+04 E0= -.12482517E+04  d E =-.124825E+04
  19 F= -.12482639E+04 E0= -.12482639E+04  d E =-.124826E+04
  20 F= -.12482668E+04 E0= -.12482668E+04  d E =-.124827E+04
  21 F= -.12482598E+04 E0= -.12482598E+04  d E =-.124826E+04
  22 F= -.12482818E+04 E0= -.12482818E+04  d E =-.124828E+04
  23 F= -.12482885E+04 E0= -.12482885E+04  d E =-.124829E+04
  24 F= -.12482966E+04 E0= -.12482966E+04  d E =-.124830E+04
  25 F= -.12483117E+04 E0= -.12483117E+04  d E =-.124831E+04
  26 F= -.12483648E+04 E0= -.12483648E+04  d E =-.124836E+04
  27 F= -.12484142E+04 E0= -.12484142E+04  d E =-.124841E+04
  28 F= -.12483510E+04 E0= -.12483510E+04  d E =-.124835E+04
  29 F= -.12484746E+04 E0= -.12484746E+04  d E =-.124847E+04
  30 F= -.12485469E+04 E0= -.12485469E+04  d E =-.124855E+04
  31 F= -.12485638E+04 E0= -.12485638E+04  d E =-.124856E+04
  32 F= -.12485805E+04 E0= -.12485805E+04  d E =-.124858E+04
  33 F= -.12485933E+04 E0= -.12485933E+04  d E =-.124859E+04
  34 F= -.12485992E+04 E0= -.12485992E+04  d E =-.124860E+04
  35 F= -.12486031E+04 E0= -.12486031E+04  d E =-.124860E+04
  36 F= -.12486082E+04 E0= -.12486082E+04  d E =-.124861E+04
  37 F= -.12486123E+04 E0= -.12486123E+04  d E =-.124861E+04
  38 F= -.12486185E+04 E0= -.12486185E+04  d E =-.124862E+04
  39 F= -.12486226E+04 E0= -.12486226E+04  d E =-.124862E+04
  40 F= -.12486272E+04 E0= -.12486272E+04  d E =-.124863E+04
  41 F= -.12486315E+04 E0= -.12486315E+04  d E =-.124863E+04
  42 F= -.12486344E+04 E0= -.12486344E+04  d E =-.124863E+04
   1 F= -.12486363E+04 E0= -.12486363E+04  d E =-.404045E-12

       N       E                     dE             d eps       ncg     rms          rms(c)
...
DAV:   6    -0.124863758347E+04    0.57370E-03   -0.67290E-03  1056   0.209E-01    0.286E-01
DAV:   7    -0.124863751297E+04    0.70500E-04   -0.17238E-02  1072   0.398E-01    0.239E-01
DAV:   8    -0.124863728181E+04    0.23117E-03   -0.38877E-03  1176   0.176E-01    0.234E-01
DAV:   9    -0.124863659259E+04    0.68922E-03   -0.13225E-02   904   0.342E-01    0.126E-01
DAV:  10    -0.124863623564E+04    0.35695E-03   -0.28215E-03  1032   0.160E-01    0.465E-02
DAV:  11    -0.124863630039E+04   -0.64758E-04   -0.48626E-04   512   0.618E-02
   1 F= -.12486363E+04 E0= -.12486363E+04  d E =-.404045E-12

  free  energy   TOTEN  =     -1248.63630039 eV
  energy  without entropy=    -1248.63630039  energy(sigma->0) =    -1248.63630039
```

At this charge every ion could keep its nominal one. It started from PET-OMat's structure, slightly shaken. In 44 steps F fell by 5.01 eV, E0 ended at −1248.6363 eV, and the largest force ended at 0.030 eV/Å. Its electrons are even in number, and this run had no unpaired spins. The relaxation and the second sampling of k took 55 min of wall time on 16 CPU cores.

Its atoms are H 1, F 2 to 89, Mg 90 to 97, Sc 98 to 105, In 106 to 113 and Sm 114 to 121. These are the relaxed atoms nearest to the defect, and any others that moved far.

| Atom | From the defect (Å) | Offset x, y, z (Å) | Moved (Å) |
|---|---|---|---|
| H1 (the defect's) | 0.00 | 0.00 0.00 0.00 |  |
| F52 | 1.11 | −0.50 0.98 0.10 | 0.67 |
| F70 | 1.23 | 0.55 −1.09 −0.18 | 0.74 |
| F51 | 2.37 | −1.28 −0.68 −1.87 | 0.19 |
| F77 | 2.38 | −0.14 −0.17 2.37 | 0.17 |
| F74 | 2.54 | 0.78 0.65 −2.33 | 0.16 |
| In111 | 2.72 | −1.20 1.54 −1.90 | 0.14 |
| Mg96 | 2.77 | 0.49 −1.43 −2.32 | 0.09 |
| In112 | 2.81 | 1.19 −1.82 1.77 | 0.13 |
| F61 | 2.85 | 2.41 −0.12 1.52 | 0.19 |
| F68 | 2.92 | −2.67 −1.03 0.58 | 0.14 |
| Mg90 | 3.03 | −0.46 1.91 2.31 | 0.19 |
| F4 | 3.24 | 1.17 2.61 1.52 | 0.10 |
| F73 | 3.40 | −0.80 −2.63 1.99 | 0.08 |
| F85 | 5.69 | 4.88 −1.42 2.56 | 0.39 |
| F20 | 7.71 | 7.31 1.80 1.65 | 0.30 |

VASP's levels round the last filled one were these, in eV.

```
 k-point     1 :       0.2300   -0.2300    0.3330
  band No.  band energies     occupation
    451      -1.6410      2.00000
    452      -1.6291      2.00000
    453      -1.6149      2.00000
    454      -1.6020      2.00000
    455      -1.5729      2.00000
    456      -1.5518      2.00000
    457       4.6583      0.00000
    458       5.1702      0.00000
    459       5.3430      0.00000
    460       5.4514      0.00000
    461       5.4937      0.00000
    462       5.5288      0.00000
```

The mean potential at the atoms differs from the perfect cell's so that −0.008 eV is added to each, and the perfect cell's highest filled level, −1.607 eV, is taken away. The shares are from VASP's projections on the atoms.

| Band | Level (eV) | Filling | Atoms spanned | Largest shares |
|---|---|---|---|---|
| 456 | 0.05 | 1.00 | 9.3 | F26 19%, F8 16%, F54 13% |
| 457 | 6.26 | 0.00 | 15.9 | In111 17%, In112 13%, In113 6% |

VASP's potentials at the atoms were these, in eV.

```
       1 -39.7936       2 -81.7406       3 -82.1892       4 -81.8403       5 -81.4934
       6 -82.0936       7 -81.7577       8 -81.1447       9 -81.9041      10 -81.2699
      11 -81.8960      12 -82.2321      13 -81.5326      14 -82.2375      15 -82.2563
      16 -81.4989      17 -81.4817      18 -82.3146      19 -81.6144      20 -81.4869
      21 -82.2708      22 -82.0572      23 -82.0988      24 -81.5462      25 -82.1042
      26 -81.1610      27 -81.4742      28 -81.7802      29 -81.9157      30 -81.9028
      31 -81.4437      32 -81.6372      33 -81.9431      34 -81.5446      35 -81.5230
      36 -82.2659      37 -82.2621      38 -81.5510      39 -82.1512      40 -82.2163
      41 -81.5058      42 -81.6604      43 -82.2877      44 -82.2624      45 -81.5060
      46 -81.4986      47 -82.1963      48 -81.8903      49 -81.6124      50 -82.2404
      51 -82.0247      52 -83.4301      53 -81.9880      54 -81.1745      55 -81.7498
      56 -82.3078      57 -81.5583      58 -82.2702      59 -82.2239      60 -81.4992
      61 -81.6875      62 -82.3051      63 -81.6198      64 -81.4707      65 -82.3031
      66 -82.0855      67 -82.2478      68 -81.5099      69 -82.0908      70 -82.9668
      71 -81.6803      72 -81.5745      73 -82.1189      74 -82.0309      75 -81.1716
      76 -81.8849      77 -82.0936      78 -81.5268      79 -81.5141      80 -82.2162
      81 -82.3932      82 -81.5511      83 -82.1018      84 -82.2006      85 -81.5257
      86 -81.6252      87 -82.2779      88 -82.2484      89 -81.4939      90 -41.5561
      91 -40.8962      92 -40.9904      93 -40.8956      94 -41.0316      95 -40.9306
      96 -41.3936      97 -40.8863      98 -53.3843      99 -53.5512     100 -53.5203
     101 -53.4212     102 -53.4344     103 -53.5181     104 -53.5565     105 -53.4501
     106-104.1285     107-104.0890     108-104.0772     109-104.0083     110-104.1072
     111-104.5853     112-104.5046     113-104.1238     114 -39.6946     115 -39.7825
     116 -39.7113     117 -39.5699     118 -39.6794     119 -39.7653     120 -39.6539
     121 -39.6825
```

The point-charge model gives +0.227 eV for the images. Beyond 5.60 Å the 66 far atoms' potentials differ from the model's by −0.021 V, with a scatter of 0.057 V. So E_corr = 0.227 − (+1)(−0.021) = +0.248 eV.

E_defect − E_perfect = −1248.6363 − (−1243.2209) = −5.415 eV.

With the second sampling of k the same atoms gave this.

```
   1 F= -.12486608E+04 E0= -.12486608E+04  d E =-.213706E-79
```

There the difference is −1248.6608 − (−1243.2461) = −5.415 eV. The error bar is √(0.001² + 0.057² + 0.002²), which is rounded to 0.06 eV.

Against the pure elements, with E_F = 0, E_f = −5.415 + (0.248) − (−3.410) + (+1)(−2.667) = −4.42 ± 0.06 eV. It becomes −4.42 − (−3.30) = −1.13 eV when F-rich and −4.42 − (0.00) = −4.42 eV when F-poor.

##### Charge 0

VASP printed this energy after each step of the relaxation, in eV, and then these last iterations.

```
   1 F= -.12438765E+04 E0= -.12438765E+04  d E =-.251416E-20  mag=     1.0000
   1 F= -.12441085E+04 E0= -.12441085E+04  d E =-.124411E+04  mag=     1.0000
   2 F= -.12441620E+04 E0= -.12441620E+04  d E =-.124416E+04  mag=     1.0000
   3 F= -.12441806E+04 E0= -.12441806E+04  d E =-.124418E+04  mag=     1.0000
   4 F= -.12441865E+04 E0= -.12441865E+04  d E =-.124419E+04  mag=     1.0000
   5 F= -.12441782E+04 E0= -.12441782E+04  d E =-.124418E+04  mag=     1.0000
   6 F= -.12441695E+04 E0= -.12441695E+04  d E =-.124417E+04  mag=     1.0000
   7 F= -.12441628E+04 E0= -.12441628E+04  d E =-.124416E+04  mag=     1.0000
   8 F= -.12441820E+04 E0= -.12441820E+04  d E =-.124418E+04  mag=     1.0000
   9 F= -.12437494E+04 E0= -.12437494E+04  d E =-.124375E+04  mag=     1.0000
  10 F= -.12441868E+04 E0= -.12441868E+04  d E =-.124419E+04  mag=     1.0000
  11 F= -.12440501E+04 E0= -.12440501E+04  d E =-.124405E+04  mag=     1.0000
  12 F= -.12441761E+04 E0= -.12441761E+04  d E =-.124418E+04  mag=     1.0000
   1 F= -.12441746E+04 E0= -.12441746E+04  d E =-.192870E-20  mag=     1.0000

       N       E                     dE             d eps       ncg     rms          rms(c)
DAV:   1    -0.124417462763E+04   -0.12442E+04   -0.20663E-04  1040   0.569E-02    0.163E-02
DAV:   2    -0.124417463436E+04   -0.67357E-05   -0.74142E-05  1040   0.371E-02    0.762E-03
DAV:   3    -0.124417463734E+04   -0.29779E-05   -0.32176E-05   992   0.227E-02
   1 F= -.12441746E+04 E0= -.12441746E+04  d E =-.192870E-20  mag=     1.0000

  free  energy   TOTEN  =     -1244.17463734 eV
  energy  without entropy=    -1244.17463734  energy(sigma->0) =    -1244.17463734
```

It has 1 electron more than the nominal charges would give. It started from PET-OMat's structure, with the bonds round one or two ions bent to hold the extra charge, slightly shaken. In 14 steps F fell by 0.30 eV, E0 ended at −1244.1746 eV, and the largest force ended at 0.150 eV/Å. The cell's moment is 1.00 μB. The relaxation and the second sampling of k took 43 min of wall time on 16 CPU cores.

Its atoms are H 1, F 2 to 89, Mg 90 to 97, Sc 98 to 105, In 106 to 113 and Sm 114 to 121. These are the relaxed atoms nearest to the defect, and any others that moved far or hold much spin, with the moments that VASP found in their spheres.

| Atom | From the defect (Å) | Offset x, y, z (Å) | Moved (Å) | Moment (μB) |
|---|---|---|---|---|
| H1 (the defect's) | 0.00 | 0.00 0.00 0.00 |  | 0.38 |
| F52 | 2.25 | −2.00 1.01 0.30 | 0.15 | 0.03 |
| F61 | 2.26 | 1.45 −0.83 1.52 | 0.20 | 0.03 |
| F74 | 2.26 | −0.26 0.01 −2.25 | 0.12 | 0.03 |
| F70 | 2.46 | −0.23 −2.43 −0.30 | 0.03 | 0.02 |
| F5 | 2.47 | 1.73 1.61 −0.72 | 0.06 | 0.02 |
| F4 | 2.60 | 0.15 2.03 1.61 | 0.02 | 0.01 |
| F77 | 2.69 | −1.25 −0.83 2.23 | 0.04 | 0.01 |
| In111 | 2.97 | −2.24 0.90 −1.72 | 0.02 | 0.00 |
| Mg90 | 2.99 | −1.60 1.27 2.18 | 0.03 | 0.00 |
| Sm114 | 2.99 | 2.34 1.20 1.43 | 0.01 | 0.00 |
| In112 | 3.00 | 0.11 −2.47 1.70 | 0.02 | 0.00 |
| F51 | 3.09 | −2.28 −1.30 −1.62 | 0.03 | 0.00 |
| Mg96 | 3.09 | −0.56 −2.10 −2.20 | 0.01 | 0.00 |

VASP's levels round the last filled one were these, in eV.

```
 spin component 1
 k-point     1 :       0.2300   -0.2300    0.3330
  band No.  band energies     occupation
    452      -1.6436      1.00000
    453      -1.6348      1.00000
    454      -1.6137      1.00000
    455      -1.6055      1.00000
    456      -1.5988      1.00000
    457       1.0015      1.00000
    458       4.9382      0.00000
    459       5.4032      0.00000
    460       5.4390      0.00000
    461       5.4646      0.00000
    462       5.4836      0.00000
    463       5.5050      0.00000
 spin component 2
 k-point     1 :       0.2300   -0.2300    0.3330
  band No.  band energies     occupation
    451      -1.6602      1.00000
    452      -1.6321      1.00000
    453      -1.6279      1.00000
    454      -1.6089      1.00000
    455      -1.6016      1.00000
    456      -1.5923      1.00000
    457       4.6002      0.00000
    458       5.2616      0.00000
    459       5.4108      0.00000
    460       5.4447      0.00000
    461       5.4809      0.00000
    462       5.5023      0.00000
```

The mean potential at the atoms differs from the perfect cell's so that −0.014 eV is added to each, and the perfect cell's highest filled level, −1.607 eV, is taken away. The shares are from VASP's projections on the atoms.

| Spin | Band | Level (eV) | Filling | Atoms spanned | Largest shares |
|---|---|---|---|---|---|
| up | 457 | 2.60 | 1.00 | 2.9 | H1 56%, F52 11%, F61 10% |
| up | 458 | 6.53 | 0.00 | 23.6 | In107 8%, In106 8%, In113 8% |
| down | 456 | 0.00 | 1.00 | 14.2 | F10 15%, F75 13%, F8 12% |
| down | 457 | 6.19 | 0.00 | 20.6 | H1 11%, In111 11%, In112 8% |

E_defect − E_perfect = −1244.1746 − (−1243.2209) = −0.954 eV.

With the second sampling of k the same atoms gave this.

```
   1 F= -.12441998E+04 E0= -.12441998E+04  d E =-.349211E-12  mag=     1.0000
```

There the difference is −1244.1998 − (−1243.2461) = −0.954 eV. The error bar is √(0.000² + 0.017²), which is rounded to 0.02 eV.

Against the pure elements, with E_F = 0, E_f = −0.954 − (−3.410) = 2.46 ± 0.02 eV. It becomes 2.46 − (−3.30) = 5.76 eV when F-rich and 2.46 − (0.00) = 2.46 eV when F-poor.

##### Charge −1

VASP printed this energy after each step of the relaxation, in eV, and then these last iterations.

```
   1 F= -.12394090E+04 E0= -.12394090E+04  d E =-.194180E-22
   1 F= -.12403170E+04 E0= -.12403170E+04  d E =-.124032E+04
   2 F= -.12405956E+04 E0= -.12405956E+04  d E =-.124060E+04
   3 F= -.12409429E+04 E0= -.12409429E+04  d E =-.124094E+04
   4 F= -.12411880E+04 E0= -.12411880E+04  d E =-.124119E+04
   5 F= -.12413205E+04 E0= -.12413205E+04  d E =-.124132E+04
   6 F= -.12414244E+04 E0= -.12414244E+04  d E =-.124142E+04
   7 F= -.12416260E+04 E0= -.12416260E+04  d E =-.124163E+04
   8 F= -.12417531E+04 E0= -.12417531E+04  d E =-.124175E+04
   9 F= -.12418212E+04 E0= -.12418212E+04  d E =-.124182E+04
  10 F= -.12418637E+04 E0= -.12418637E+04  d E =-.124186E+04
  11 F= -.12418852E+04 E0= -.12418852E+04  d E =-.124189E+04
  12 F= -.12419067E+04 E0= -.12419067E+04  d E =-.124191E+04
  13 F= -.12419274E+04 E0= -.12419274E+04  d E =-.124193E+04
  14 F= -.12419436E+04 E0= -.12419436E+04  d E =-.124194E+04
  15 F= -.12419596E+04 E0= -.12419596E+04  d E =-.124196E+04
  16 F= -.12419849E+04 E0= -.12419849E+04  d E =-.124198E+04
  17 F= -.12420225E+04 E0= -.12420225E+04  d E =-.124202E+04
  18 F= -.12420367E+04 E0= -.12420367E+04  d E =-.124204E+04
  19 F= -.12420337E+04 E0= -.12420337E+04  d E =-.124203E+04
  20 F= -.12420549E+04 E0= -.12420549E+04  d E =-.124205E+04
  21 F= -.12421021E+04 E0= -.12421021E+04  d E =-.124210E+04
  22 F= -.12420969E+04 E0= -.12420969E+04  d E =-.124210E+04
  23 F= -.12421350E+04 E0= -.12421350E+04  d E =-.124214E+04
  24 F= -.12421491E+04 E0= -.12421491E+04  d E =-.124215E+04
  25 F= -.12421842E+04 E0= -.12421842E+04  d E =-.124218E+04
  26 F= -.12422215E+04 E0= -.12422215E+04  d E =-.124222E+04
  27 F= -.12422680E+04 E0= -.12422680E+04  d E =-.124227E+04
  28 F= -.12423628E+04 E0= -.12423628E+04  d E =-.124236E+04
  29 F= -.12424021E+04 E0= -.12424021E+04  d E =-.124240E+04
  30 F= -.12424609E+04 E0= -.12424609E+04  d E =-.124246E+04
  31 F= -.12425081E+04 E0= -.12425081E+04  d E =-.124251E+04
  32 F= -.12425447E+04 E0= -.12425447E+04  d E =-.124254E+04
  33 F= -.12425696E+04 E0= -.12425696E+04  d E =-.124257E+04
  34 F= -.12425843E+04 E0= -.12425843E+04  d E =-.124258E+04
  35 F= -.12425956E+04 E0= -.12425956E+04  d E =-.124260E+04
  36 F= -.12426071E+04 E0= -.12426071E+04  d E =-.124261E+04
  37 F= -.12426153E+04 E0= -.12426153E+04  d E =-.124262E+04
  38 F= -.12426080E+04 E0= -.12426080E+04  d E =-.124261E+04
  39 F= -.12426261E+04 E0= -.12426261E+04  d E =-.124263E+04
  40 F= -.12426276E+04 E0= -.12426276E+04  d E =-.124263E+04
  41 F= -.12426314E+04 E0= -.12426314E+04  d E =-.124263E+04
  42 F= -.12426344E+04 E0= -.12426344E+04  d E =-.124263E+04
  43 F= -.12426354E+04 E0= -.12426354E+04  d E =-.124264E+04
  44 F= -.12426378E+04 E0= -.12426378E+04  d E =-.124264E+04
  45 F= -.12426358E+04 E0= -.12426358E+04  d E =-.124264E+04
  46 F= -.12426391E+04 E0= -.12426391E+04  d E =-.124264E+04
   1 F= -.12426390E+04 E0= -.12426390E+04  d E =-.206683E-16

       N       E                     dE             d eps       ncg     rms          rms(c)
...
DAV:   6    -0.124264016270E+04    0.19472E-02   -0.16317E-02  1104   0.316E-01    0.289E-01
DAV:   7    -0.124264013200E+04    0.30695E-04   -0.15929E-02  1184   0.373E-01    0.226E-01
DAV:   8    -0.124263895540E+04    0.11766E-02   -0.83189E-03  1320   0.349E-01    0.113E-01
DAV:   9    -0.124263948701E+04   -0.53162E-03   -0.68751E-03  1168   0.187E-01    0.174E-01
DAV:  10    -0.124263896193E+04    0.52508E-03   -0.17552E-03   912   0.128E-01    0.612E-02
DAV:  11    -0.124263900141E+04   -0.39481E-04   -0.13480E-03   888   0.919E-02
   1 F= -.12426390E+04 E0= -.12426390E+04  d E =-.206683E-16

  free  energy   TOTEN  =     -1242.63900141 eV
  energy  without entropy=    -1242.63900141  energy(sigma->0) =    -1242.63900141
```

It has 2 electrons more than the nominal charges would give. It started from PET-OMat's structure, slightly shaken. In 48 steps F fell by 3.23 eV, E0 ended at −1242.6390 eV, and the largest force ended at 0.043 eV/Å. Its electrons are even in number, and this run had no unpaired spins. The relaxation and the second sampling of k took 122 min of wall time on 16 CPU cores.

Its atoms are H 1, F 2 to 89, Mg 90 to 97, Sc 98 to 105, In 106 to 113 and Sm 114 to 121. These are the relaxed atoms nearest to the defect, and any others that moved far.

| Atom | From the defect (Å) | Offset x, y, z (Å) | Moved (Å) |
|---|---|---|---|
| H1 (the defect's) | 0.00 | 0.00 0.00 0.00 |  |
| In110 | 1.85 | 1.77 0.15 −0.51 | 0.32 |
| In111 | 1.86 | −1.82 −0.03 0.39 | 0.30 |
| F74 | 2.49 | 1.53 −1.96 −0.21 | 1.50 |
| F53 | 2.50 | −1.48 2.02 −0.06 | 1.34 |
| F51 | 2.80 | −1.55 −2.30 0.42 | 0.32 |
| F52 | 2.83 | −1.48 0.15 2.41 | 0.44 |
| F5 | 2.86 | 2.43 0.43 1.45 | 0.22 |
| F75 | 2.88 | 1.39 0.02 −2.52 | 0.40 |
| F55 | 2.89 | 1.50 2.41 −0.53 | 0.32 |
| F2 | 2.95 | −2.47 −0.31 −1.57 | 0.20 |
| Mg96 | 3.32 | 0.09 −3.32 −0.09 | 0.13 |
| Mg92 | 3.44 | −0.14 3.44 −0.05 | 0.11 |
| F10 | 3.49 | −0.29 −2.87 −1.95 | 0.09 |
| F67 | 3.91 | −3.59 −1.05 1.13 | 0.53 |
| F83 | 3.93 | 3.53 1.18 −1.28 | 0.56 |
| F34 | 3.94 | 3.76 −1.03 −0.57 | 0.98 |
| F28 | 3.98 | −3.77 1.19 0.50 | 0.91 |
| F11 | 4.69 | 1.71 −4.29 −0.78 | 0.30 |
| F79 | 4.89 | 3.15 −3.49 1.35 | 0.31 |
| F60 | 5.06 | −3.22 3.62 −1.47 | 0.31 |
| F57 | 5.29 | 4.27 −0.49 −3.08 | 0.49 |
| F82 | 5.29 | −4.34 0.61 2.97 | 0.48 |
| F19 | 5.47 | 5.42 0.62 0.41 | 0.98 |

VASP's levels round the last filled one were these, in eV.

```
 k-point     1 :       0.2300   -0.2300    0.3330
  band No.  band energies     occupation
    452      -1.5370      2.00000
    453      -1.5262      2.00000
    454      -1.5061      2.00000
    455      -1.4846      2.00000
    456      -1.4570      2.00000
    457      -0.4493      2.00000
    458       4.8824      0.00000
    459       5.0529      0.00000
    460       5.3269      0.00000
    461       5.3626      0.00000
    462       5.4028      0.00000
    463       5.4073      0.00000
```

The mean potential at the atoms differs from the perfect cell's so that −0.038 eV is added to each, and the perfect cell's highest filled level, −1.607 eV, is taken away. The shares are from VASP's projections on the atoms.

| Band | Level (eV) | Filling | Atoms spanned | Largest shares |
|---|---|---|---|---|
| 456 | 0.11 | 1.00 | 4.4 | F53 39%, F26 25%, F51 5% |
| 457 | 1.12 | 1.00 | 8 | H1 25%, F53 14%, F74 11% |
| 458 | 6.45 | 0.00 | 16.2 | In110 14%, In111 14%, In112 8% |

VASP's potentials at the atoms were these, in eV.

```
       1 -35.8334       2 -81.5139       3 -82.1150       4 -81.8420       5 -81.5176
       6 -82.2334       7 -81.8523       8 -81.1990       9 -81.8980      10 -81.2055
      11 -81.8561      12 -82.2324      13 -81.5370      14 -82.4613      15 -82.3713
      16 -81.6676      17 -81.5630      18 -82.4586      19 -81.4755      20 -81.6968
      21 -82.3573      22 -82.3192      23 -82.1186      24 -81.7231      25 -82.3071
      26 -81.2024      27 -81.7205      28 -81.8793      29 -81.9403      30 -81.9147
      31 -81.1707      32 -81.8441      33 -81.9352      34 -81.8466      35 -81.6752
      36 -82.2068      37 -82.2763      38 -81.5554      39 -82.0487      40 -82.1290
      41 -81.6851      42 -81.5214      43 -82.2244      44 -82.1178      45 -81.5808
      46 -81.4807      47 -81.9793      48 -81.9047      49 -81.4695      50 -82.1580
      51 -81.3263      52 -81.0970      53 -81.0634      54 -81.2337      55 -81.3235
      56 -82.1440      57 -81.4311      58 -82.4444      59 -82.3054      60 -81.7188
      61 -81.6702      62 -82.4487      63 -81.5610      64 -81.8151      65 -82.3122
      66 -82.1954      67 -82.2364      68 -81.5840      69 -82.2011      70 -81.2617
      71 -81.5418      72 -81.6988      73 -81.9404      74 -81.2339      75 -81.1104
      76 -81.9055      77 -81.9359      78 -81.7259      79 -81.7012      80 -82.3344
      81 -82.1088      82 -81.4616      83 -82.2191      84 -82.2977      85 -81.8068
      86 -81.5662      87 -82.0898      88 -81.9165      89 -81.6494      90 -41.0315
      91 -41.0211      92 -40.7796      93 -40.9689      94 -41.0294      95 -41.1429
      96 -40.8843      97 -41.1321      98 -53.6767      99 -53.4890     100 -53.5134
     101 -53.6658     102 -53.6784     103 -53.5204     104 -53.5647     105 -53.6816
     106-104.0213     107-104.0384     108-104.2298     109-104.2358     110-104.0673
     111-104.0359     112-104.2509     113-104.2434     114 -39.8200     115 -39.9400
     116 -39.9246     117 -39.8182     118 -39.7523     119 -39.8349     120 -39.8174
     121 -39.7603
```

The point-charge model gives +0.227 eV for the images. Beyond 5.60 Å the 59 far atoms' potentials differ from the model's by −0.127 V, with a scatter of 0.123 V. So E_corr = 0.227 − (−1)(−0.127) = +0.100 eV.

E_defect − E_perfect = −1242.6390 − (−1243.2209) = 0.582 eV.

With the second sampling of k the same atoms gave this.

```
   1 F= -.12426588E+04 E0= -.12426588E+04  d E =-.805556E-22
```

There the difference is −1242.6588 − (−1243.2461) = 0.587 eV. The error bar is √(0.005² + 0.123² + 0.001²), which is rounded to 0.12 eV.

Against the pure elements, with E_F = 0, E_f = 0.582 + (0.100) − (−3.410) + (−1)(−2.667) = 6.76 ± 0.12 eV. It becomes 6.76 − (−3.30) = 10.06 eV when F-rich and 6.76 − (0.00) = 6.76 eV when F-poor.

##### Its transition levels

Its lowest states cross where E_F = (6.76 − (−4.42))/2 = 5.59 eV, from +1 to −1.

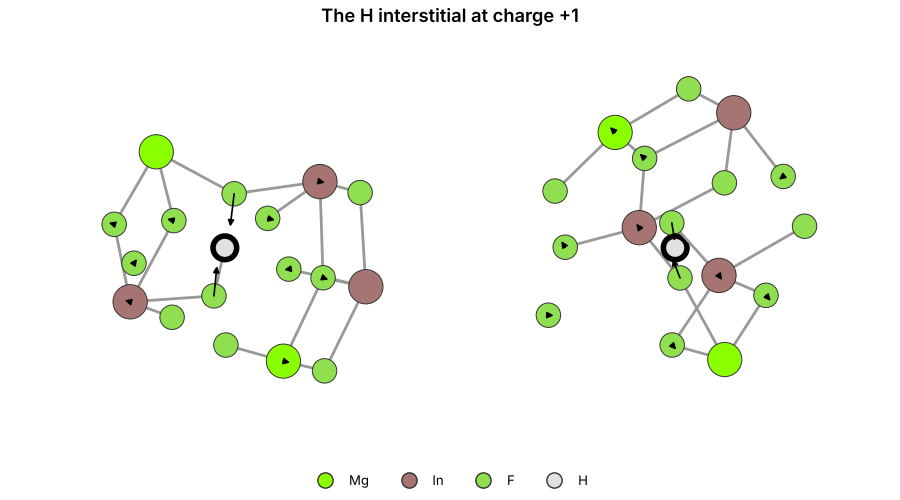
The relaxed atoms within 3.8 Å of the H interstitial at charge +1, in two views. The defect's own atom has a thick black ring. An arrow starts at an atom's new place and shows the move that brought it there, at true scale, where that is over 0.1 Å.

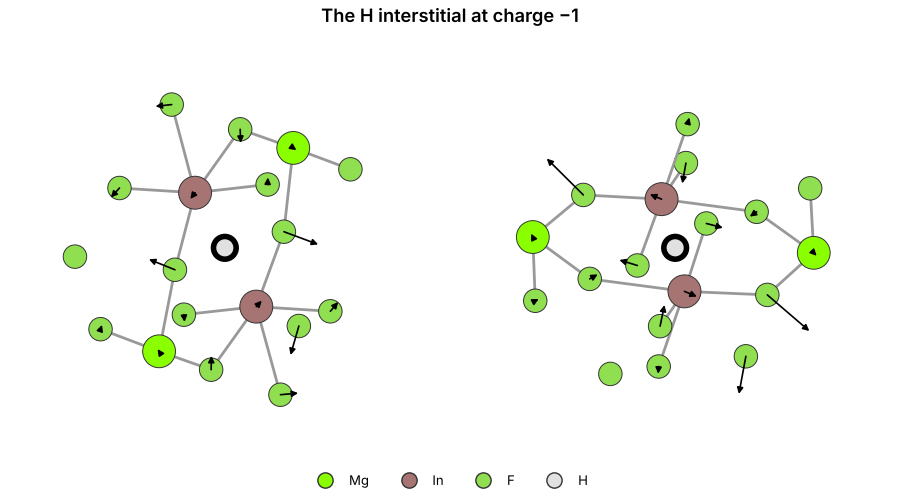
The relaxed atoms within 4.0 Å of the H interstitial at charge −1, in two views. The defect's own atom has a thick black ring. An arrow starts at an atom's new place and shows the move that brought it there, at true scale, where that is over 0.1 Å.

### All the dopants' energies

| Dopant | Charge | F-rich (eV) | F-poor (eV) | Error bar (eV) |
|---|---|---|---|---|
| Zn-on-Sc substitute | 0 | 0.92 | 4.61 | 0.02 |
| Zn-on-Sc substitute | −1 | 2.57 | 6.27 | 0.05 |
| Cd-on-Sm substitute | 0 | 0.82 | 4.52 | 0.02 |
| Cd-on-Sm substitute | −1 | 2.28 | 5.98 | 0.05 |
| Zr-on-Sc substitute | +1 | −1.08 | −4.78 | 0.05 |
| Zr-on-Sc substitute | 0 | 5.82 | 2.12 | 0.01 |
| Zr-on-Sc substitute | −1 | 12.20 | 8.50 | 0.20 |
| Li-on-Mg substitute | 0 | 0.86 | 4.56 | 0.01 |
| Li-on-Mg substitute | −1 | 2.18 | 5.88 | 0.04 |
| Zn-on-In substitute | 0 | 1.26 | 4.96 | 0.01 |
| Zn-on-In substitute | −1 | 3.15 | 6.85 | 0.06 |
| O-on-F substitute | +1 | 1.81 | 1.34 | 0.07 |
| O-on-F substitute | 0 | 3.80 | 3.34 | 0.01 |
| O-on-F substitute | −1 | 7.18 | 6.72 | 0.04 |
| H interstitial | +1 | −1.13 | −4.42 | 0.06 |
| H interstitial | 0 | 5.76 | 2.46 | 0.02 |
| H interstitial | −1 | 10.06 | 6.76 | 0.12 |

These are for a Fermi level at the valence band's top. A value that stays negative at the crystal's own Fermi level means that the dopant would alloy with it, or form a compound that wasn't counted.

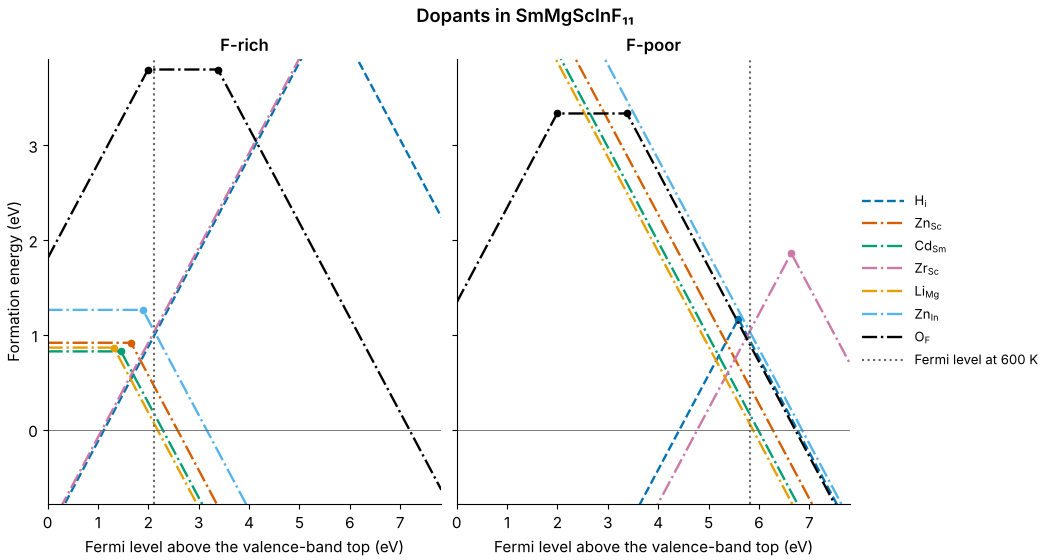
Each dopant's formation energy against the Fermi level, in the lowest of the charge states that gave an energy, under F-rich and F-poor conditions. A line's slope is the charge, and a dot is a transition level. Each dopant is as rich as its element and the binaries that were calculated allow, and its subscript is the site that it takes, or i between the sites. The dotted line is the Fermi level at which the undoped crystal is neutral at 600 K. Lines above 3.9 eV or below −0.8 eV are cut off.

| Dopant | Transition levels (eV above the valence band's top) |
|---|---|
| Zn-on-Sc substitute | (0/−1) at 1.66 ± 0.05; at 0 the hole is mainly on a host F |
| Cd-on-Sm substitute | (0/−1) at 1.46 ± 0.05 |
| Zr-on-Sc substitute | (+1/−1) at 6.64 ± 0.10; at −1 an electron is mainly on a host In |
| Li-on-Mg substitute | (0/−1) at 1.31 ± 0.04; at 0 the hole is mainly on a host F |
| Zn-on-In substitute | (0/−1) at 1.89 ± 0.05 |
| O-on-F substitute | (+1/0) at 1.99 ± 0.06; (0/−1) at 3.38 ± 0.04 |
| H interstitial | (+1/−1) at 5.59 ± 0.07 |

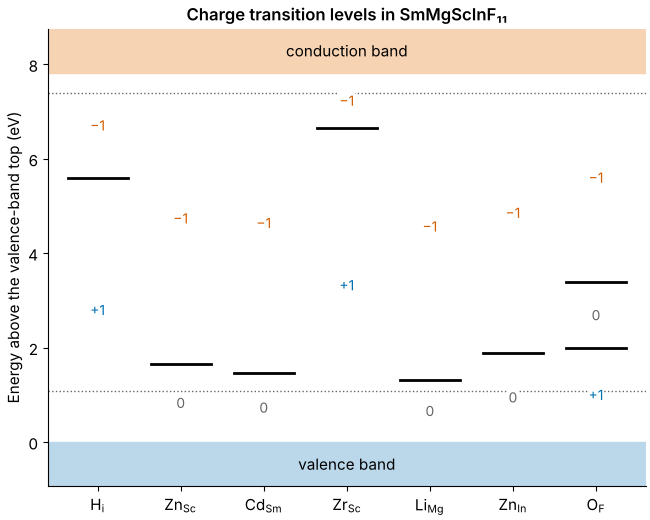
Each dopant's transition levels in the gap, as black bars, with the charge that it takes for a Fermi level between them. Only some charges were tried, so a level can be missing, most of all for a dear defect. One without a bar keeps one of those charges across the gap, and a range too narrow for a label has none. The band edges are HSE06's, and the dotted lines are those of r²SCAN+rVV10.

### What doping would give

For each dopant the neutrality of the crystal was solved again, with 1.0×10¹⁸ of its atoms per cm³ put in whether or not they would dissolve. The native defects reach equilibrium with them at 600 K, and all are then frozen and cooled to 300 K. Where native defects are cheap they take up a dopant's charge, and the carriers stay near the undoped crystal's, which has under 1 holes and under 1 electrons per cm³ when F-rich and under 1 holes and under 1 electrons per cm³ when F-poor. Electrons are taken to trap themselves, by 0.20 ± 0.04 eV with HSE06's edge, though with the semilocal edge they wouldn't, and those that have aren't counted as free.

| Dopant | Condition | Fermi level at 600 K (eV) | Commonest native defect (cm⁻³) | Fermi level at 300 K (eV) | Free holes (cm⁻³) | Free electrons (cm⁻³) | Self-trapped carriers (cm⁻³) | The sought free carrier, middle 68% of 150 draws from the error bars |
|---|---|---|---|---|---|---|---|---|
| Zn-on-Sc substitute | F-rich | 2.10 | In-on-Sm antisite, 4.6×10²¹ | 1.88 | under 1 | under 1 | under 1 | holes, under 1 |
| Zn-on-Sc substitute | F-poor | 5.80 | In-on-Sm antisite, 4.6×10²¹ | 6.19 | under 1 | under 1 | under 1 | holes, under 1 |
| Cd-on-Sm substitute | F-rich | 2.10 | In-on-Sm antisite, 4.6×10²¹ | 1.80 | under 1 | under 1 | under 1 | holes, under 1 |
| Cd-on-Sm substitute | F-poor | 5.80 | In-on-Sm antisite, 4.6×10²¹ | 6.19 | under 1 | under 1 | under 1 | holes, under 1 |
| Zr-on-Sc substitute | F-rich | 2.13 | In-on-Sm antisite, 4.6×10²¹ | 1.82 | under 1 | under 1 | under 1 | electrons, under 1 |
| Zr-on-Sc substitute | F-poor | 5.83 | In-on-Sm antisite, 4.6×10²¹ | 6.22 | under 1 | under 1 | under 1 | electrons, under 1 |
| Li-on-Mg substitute | F-rich | 2.10 | In-on-Sm antisite, 4.6×10²¹ | 1.80 | under 1 | under 1 | under 1 | holes, under 1 |
| Li-on-Mg substitute | F-poor | 5.80 | In-on-Sm antisite, 4.6×10²¹ | 6.19 | under 1 | under 1 | under 1 | holes, under 1 |
| Zn-on-In substitute | F-rich | 2.10 | In-on-Sm antisite, 4.6×10²¹ | 2.00 | under 1 | under 1 | under 1 | holes, under 1 |
| Zn-on-In substitute | F-poor | 5.80 | In-on-Sm antisite, 4.6×10²¹ | 6.19 | under 1 | under 1 | under 1 | holes, under 1 |
| O-on-F substitute | F-rich | 2.12 | In-on-Sm antisite, 4.6×10²¹ | 2.06 | under 1 | under 1 | under 1 | holes, under 1 |
| O-on-F substitute | F-poor | 5.80 | In-on-Sm antisite, 4.6×10²¹ | 6.19 | under 1 | under 1 | under 1 | holes, under 1 |
| H interstitial | F-rich | 2.13 | In-on-Sm antisite, 4.6×10²¹ | 1.82 | under 1 | under 1 | under 1 | electrons, under 1 |
| H interstitial | F-poor | 5.80 | In-on-Sm antisite, 4.6×10²¹ | 5.70 | under 1 | under 1 | under 1 | electrons, under 1 |

### Limits

Each dopant was tried on one site, from one start for each charge, or from two spin states for a second carrier on an anion or in a d shell, and all of hydrogen's charges started from its neutral structure. One that would rather sit elsewhere, or pair with a native defect, could compensate itself, and that wasn't tested. The error bars leave out the cell's size and the functional.

